# Simulated properties of Mn3VSb3O13, polymorph S65

The nominal charges in Mn3VSb3O13 are Mn +2, V +5, Sb +5 and O -2. A structure search gave the polymorphs and their orderings their names. “The learned potential” is the interatomic potential of that search. Our DFT code, like VASP, is a plane-wave DFT code. r²SCAN+EpsX is a hybrid whose share of exact exchange is set by the crystal's calculated ε∞. These logs supplement a report on the compound, whose other calculations supply the inputs that aren't derived here.

S65, an ordered state, as relaxed in r²SCAN+rVV10 with no U, in fractional coordinates:
P1; a 4.650, b 10.292, c 10.318, α 104.1, β 91.1, γ 91.7
Mn 0.857 0.099 0.322
Mn 0.396 0.358 0.407
Mn 0.825 0.704 0.469
Mn 0.851 0.098 0.828
Mn 0.376 0.366 0.886
Mn 0.795 0.712 0.998
V 0.795 0.546 0.729
V 0.401 0.534 0.226
Sb 0.871 0.260 0.617
Sb 0.342 0.807 0.753
Sb 0.353 0.989 0.551
Sb 0.856 0.275 0.119
Sb 0.325 0.823 0.256
Sb 0.336 0.995 0.045
O 0.554 0.846 0.927
O 0.125 0.832 0.593
O 0.642 0.407 0.583
O 0.121 0.402 0.238
O 0.087 0.411 0.734
O 0.090 0.122 0.157
O 0.606 0.121 0.499
O 0.600 0.676 0.648
O 0.595 0.536 0.365
O 0.111 0.966 0.873
O 0.582 0.959 0.706
O 0.080 0.240 0.451
O 0.652 0.238 0.273
O 0.568 0.848 0.423
O 0.101 0.846 0.099
O 0.546 0.676 0.150
O 0.079 0.682 0.805
O 0.591 0.409 0.081
O 0.100 0.114 0.662
O 0.605 0.125 0.001
O 0.111 0.671 0.296
O 0.608 0.543 0.866
O 0.105 0.966 0.381
O 0.571 0.966 0.203
O 0.063 0.252 0.951
O 0.641 0.231 0.769
Mn has 5 or 6 O at 1.90–2.37 Å; V has 5 O at 1.68–1.99 Å, not counting any longer bonds; Sb has 6 O at 1.93–2.13 Å.
By those neighbours, the Mn polyhedra share corners with one another and form chains; no two V share an anion; the Sb polyhedra share corners and edges with one another and form sheets. All the bonds between cations and anions together form a three-dimensional network.

A calculation below may use another cell or other axes, or relax the structure again.

## Magnetism of Mn3VSb3O13, polymorph S65

These runs look for the magnetic ground state. They fix a Hubbard U, try several fillings of the open shells, and go on to compare spin orders where there are any to compare.

Starting structure, polymorph S65 (state S36), as r²SCAN+rVV10 relaxed it
atoms  volume (Å³ an atom)
40     11.962

Our DFT code, linear response in r²SCAN+U, polymorph S65, in a first state, with U in = Mn 4.0 eV, V 4.0 eV, cell repeated 2×1×1
Crystal: 80 atoms, lattice volume = 956.983 Å³
V (atom 26 and its equivalents): n₀ = 3.1271, χ₀ = -0.3931 eV⁻¹, χ = -0.1315 eV⁻¹, U = 5.058 eV
V (atom 27 and its equivalents): n₀ = 3.1246, χ₀ = -0.3910 eV⁻¹, χ = -0.1314 eV⁻¹, U = 5.049 eV
Mn (atom 28 and its equivalents): n₀ = 4.9540, χ₀ = -0.1799 eV⁻¹, χ = -0.0891 eV⁻¹, U = 5.623 eV
Mn (atom 29 and its equivalents): n₀ = 5.1641, χ₀ = -0.0617 eV⁻¹, χ = -0.0467 eV⁻¹, U = 5.082 eV
Mn (atom 30 and its equivalents): n₀ = 5.1547, χ₀ = -0.0485 eV⁻¹, χ = -0.0401 eV⁻¹, U = 4.269 eV
Mn (atom 31 and its equivalents): n₀ = 4.9501, χ₀ = -0.1770 eV⁻¹, χ = -0.0894 eV⁻¹, U = 5.517 eV
Mn (atom 32 and its equivalents): n₀ = 5.1500, χ₀ = -0.0547 eV⁻¹, χ = -0.0433 eV⁻¹, U = 4.725 eV
Mn (atom 33 and its equivalents): n₀ = 5.1726, χ₀ = -0.0497 eV⁻¹, χ = -0.0412 eV⁻¹, U = 4.144 eV

Our DFT code, linear response in r²SCAN+U, polymorph S65, in the lowest state of the search below, with U in = Mn 4.89 eV, V 5.05 eV, cell repeated 2×1×1
Crystal: 80 atoms, lattice volume = 956.983 Å³
V (atom 26 and its equivalents): n₀ = 3.0903, χ₀ = -0.3823 eV⁻¹, χ = -0.1304 eV⁻¹, U = 5.050 eV
V (atom 27 and its equivalents): n₀ = 3.0878, χ₀ = -0.3802 eV⁻¹, χ = -0.1303 eV⁻¹, U = 5.041 eV
Mn (atom 28 and its equivalents): n₀ = 4.9409, χ₀ = -0.1696 eV⁻¹, χ = -0.0864 eV⁻¹, U = 5.646 eV
Mn (atom 29 and its equivalents): n₀ = 5.1557, χ₀ = -0.0531 eV⁻¹, χ = -0.0422 eV⁻¹, U = 4.766 eV
Mn (atom 30 and its equivalents): n₀ = 5.1464, χ₀ = -0.0426 eV⁻¹, χ = -0.0363 eV⁻¹, U = 4.051 eV
Mn (atom 31 and its equivalents): n₀ = 4.9367, χ₀ = -0.1676 eV⁻¹, χ = -0.0868 eV⁻¹, U = 5.546 eV
Mn (atom 32 and its equivalents): n₀ = 5.1421, χ₀ = -0.0476 eV⁻¹, χ = -0.0391 eV⁻¹, U = 4.507 eV
Mn (atom 33 and its equivalents): n₀ = 5.1632, χ₀ = -0.0439 eV⁻¹, χ = -0.0374 eV⁻¹, U = 3.932 eV

U by element, polymorph S65. The U used comes from the state before the last search, as the mean over that element's sites, and the last column is how far it moves when recalculated in that search's lowest state
element  U used (eV)  from             change (eV)
Mn       4.89         linear response  -0.15
V        5.05         linear response  0.0

Occupation-matrix control in r²SCAN+U, polymorph S65, V with 1 electrons: 5 of 5 starts converged (the shell has 5 high-spin fillings), and the lowest 5 are listed
start            above lowest (eV an ion)  gap (eV)  moments (μB)
↑ xz, ↓ none     0.0000                    1.14      O |m| 0.00 to 0.10 V +0.84,+0.83 Mn |m| 3.53 to 4.17
↑ yz, ↓ none     0.0000                    1.14      O |m| 0.00 to 0.10 V +0.84,+0.83 Mn |m| 3.53 to 4.17
↑ z2, ↓ none     0.0000                    1.14      O |m| 0.00 to 0.10 V +0.84,+0.83 Mn |m| 3.53 to 4.17
↑ x2-y2, ↓ none  0.0000                    1.14      O |m| 0.00 to 0.10 V +0.84,+0.83 Mn |m| 3.53 to 4.17
↑ xy, ↓ none     0.8270                    0.54      V +0.80,+0.80 Mn |m| 3.54 to 4.17

Occupation-matrix control in r²SCAN+U, polymorph S65, Mn with 4 electrons on two of the cell's six Mn ions, over which the whole cell's energy is shared, while the others start as they last ended: 9 of 9 starts converged (the shell has 5 high-spin fillings), and the lowest 9 are listed
start                     above lowest (eV an ion)  gap (eV)  moments (μB)
↑ z2 xz yz xy, ↓ none     0.0000                    1.14      O |m| 0.00 to 0.10 V +0.84,+0.83 Mn |m| 3.53 to 4.17
↑ xz yz x2-y2 xy, ↓ none  0.0000                    1.14      O |m| 0.00 to 0.10 V +0.84,+0.83 Mn |m| 3.53 to 4.17
↑ z2 xz x2-y2 xy, ↓ none  0.0000                    1.14      O |m| 0.00 to 0.10 V +0.84,+0.83 Mn |m| 3.53 to 4.17
↑ z2 yz x2-y2 xy, ↓ none  0.0000                    1.14      O |m| 0.00 to 0.10 V +0.84,+0.83 Mn |m| 3.53 to 4.17
↑ z2 xz yz x2-y2, ↓ none  0.0000                    1.14      O |m| 0.00 to 0.10 V +0.84,+0.83 Mn |m| 3.53 to 4.17
↑ xz yz xy, ↓ xz          1.2085                    2.03      V +0.84,+0.83 Mn |m| 1.75 to 4.17
↑ xz yz xy, ↓ xy          1.8166                    1.62      V +0.84,+0.83 Mn |m| 1.80 to 4.17
↑ xz xy, ↓ xz xy          3.9778                    1.27      V +0.84,+0.83 Mn |m| 0.05 to 4.17
↑ yz xy, ↓ yz xy          4.1642                    1.21      O |m| 0.00 to 0.10 V +0.84,+0.83 Mn |m| 0.07 to 4.17

Occupation-matrix control in r²SCAN+U, polymorph S65, Mn with 5 electrons on four of the cell's six Mn ions, over which the whole cell's energy is shared, while the others start as they last ended: 5 of 5 starts converged (the shell has 1 high-spin filling), and the lowest 5 are listed
start                        above lowest (eV an ion)  gap (eV)  moments (μB)
↑ z2 xz yz x2-y2 xy, ↓ none  0.0000                    1.14      O |m| 0.00 to 0.10 V +0.84,+0.83 Mn |m| 3.53 to 4.17
↑ xz yz x2-y2 xy, ↓ xz       2.0057                    1.16      O |m| 0.00 to 0.11 V +0.79,+0.78 Mn |m| 2.47 to 3.53
↑ xz yz x2-y2 xy, ↓ xy       2.0137                    1.19      O |m| 0.00 to 0.12 V +0.80,+0.78 Mn |m| 2.48 to 3.52
↑ xz yz xy, ↓ xz xy          2.4716                    1.33      O |m| 0.00 to 0.11 V +0.79,+0.78 Mn |m| 0.83 to 3.53
↑ xz yz xy, ↓ xz yz          2.4736                    1.32      O |m| 0.00 to 0.11 V +0.79,+0.79 Mn |m| 0.83 to 3.53

U-ramping in r²SCAN+U, polymorph S65
share of U  E (eV)        gap (eV)
0           -83041.60453  0.368
0.1         -83040.00289  0.508
0.2         -83038.43701  0.646
0.4         -83035.39982  0.862
0.6         -83032.47507  0.991
0.8         -83029.65167  1.081
1           -83026.92227  1.14

The routes to the ground state at that U, polymorph S65. Each is named for its start, which the run is free to leave. The fillings tried have the nominal charge's count of electrons, or one within an electron of it. Where none of them beat the state that the search began with, an element's lowest filling is that state's
route                          E (eV)        gap (eV)  moments (μB)
lowest of all                  -83026.92228  1.137     O |m| 0.00 to 0.10 V +0.84,+0.83 Mn +3.54,+4.09,+4.17,+3.53,+4.16,+4.13
each element's lowest filling  -83026.92228  1.137     O |m| 0.00 to 0.10 V +0.84,+0.83 Mn +3.54,+4.09,+4.17,+3.53,+4.16,+4.13
Our code's search              -83026.92228  1.137     O |m| 0.00 to 0.10 V +0.84,+0.83 Mn +3.54,+4.09,+4.17,+3.53,+4.16,+4.13
U-ramping                      -83026.92227  1.14      O |m| 0.00 to 0.10 V +0.84,+0.83 Mn +3.54,+4.09,+4.17,+3.53,+4.16,+4.13

Unlike fillings after relaxation of the cell and atoms in r²SCAN+U+D4, polymorph S65. The spin orders are calculated on filling 1
state      atoms  volume (Å³ an atom)  space group  E (eV)        gap (eV)  moments (μB)
filling 1  40     12.222               P1           -83031.31906  1.223     O |m| 0.00 to 0.10 V +0.83,+0.82 Mn +3.56,+4.15,+4.22,+3.56,+4.21,+4.18
filling 2  40     12.067               P1           -83028.9609   2.306     O |m| 0.00 to 0.10 V +0.83,+0.83 Mn +1.73,+4.15,+4.22,+1.73,+4.21,+4.18

The same in HSE06+D4, polymorph S65
state      E (eV)        gap (eV)  moments (μB)
filling 1  -82902.96905  2.097     V +0.77,+0.76 Mn +3.40,+4.12,+4.19,+3.41,+4.18,+4.14
filling 2  -82901.25849  2.55      V +0.77,+0.76 Mn +1.72,+4.11,+4.18,+1.72,+4.18,+4.14

The primitive cell to which the supercells and wavevectors below refer, and its spins, polymorph S65
a =   4.7099  -0.0205  -0.0874  (Å; length 4.711)
b =   0.3421  10.3110   0.0015  (Å; length 10.317)
c =   0.0104   2.5332  10.0672  (Å; length 10.381)
element  fractional position   moment (μB)
V        0.2062 0.5455 0.2706  +0.83
V        0.6028 0.5348 0.7742  +0.82
Mn       0.1460 0.0966 0.6779  +3.56
Mn       0.6083 0.3538 0.5936  +4.15
Mn       0.1774 0.7074 0.5303  +4.22
Mn       0.1517 0.0959 0.1717  +3.56
Mn       0.6259 0.3637 0.1151  +4.21
Mn       0.2040 0.7172 0.9991  +4.18

Collinear spin orders in r²SCAN+U, polymorph S65: the lowest 14 of 38, each against parallel spins in its own supercell (rows of the matrix on the primitive cell)
supercell    spins             above parallel (meV a primitive cell)  gap (eV)
100/010/002  dudduddduuuuuuuu  13.819                                 1.36
100/010/002  dddddddduudduuuu  15.218                                 1.31
100/011/002  ddddduuddddddddd  17.203                                 1.29
100/010/002  duddudduuuuuuuuu  17.609                                 1.35
100/010/002  uuuuuuududuuduuu  18.204                                 1.24
100/010/002  dddddddduudduuud  18.674                                 1.31
100/010/001  udddduuu          20.408                                 1.48
100/010/001  uduuduud          37.003                                 1.26
200/010/001  uuduuduudduddddd  46.829                                 1.36
100/010/001  uduudduu          54.327                                 1.40
100/010/001  uuddduud          54.941                                 1.52
100/010/001  uuuudddu          58.991                                 1.46
100/010/001  uuduuuud          64.409                                 1.30
100/010/001  uddduddu          67.542                                 1.26

The order that is called the lowest from here on, polymorph S65
uuuuuuuu in 100/010/001

Our DFT code, HSE06, polymorph S65, the lowest order, run in supercell 100/010/002
Crystal: 80 atoms, lattice volume = 977.761 Å³
Magnetization: 60.0000 μB (392.0000 up, 332.0000 down)
Absolute magnetization: 61.5114 μB (∫|ρ↑−ρ↓|, with the PAW one-centre terms)
E sigma→0 (E₀):  -165787.218120 eV

Our DFT code, HSE06, polymorph S65, a rival (dudduddduuuuuuuu in 100/010/002), run in supercell 100/010/002
Crystal: 80 atoms, lattice volume = 977.761 Å³
Magnetization: 12.0000 μB (368.0000 up, 356.0000 down)
Absolute magnetization: 61.2015 μB (∫|ρ↑−ρ↓|, with the PAW one-centre terms)
E sigma→0 (E₀):  -165787.234191 eV

That rival above the lowest order, polymorph S65. It is the closest among the orders that fit one supercell with the lowest, kept their moments before the hybrid and differ from it in the fitted pairs' alignments. The hybrid's difference is rounded to a hundredth of a meV
functional  meV a primitive cell
r²SCAN+U    13.819
HSE06       -8.040

Classical Monte Carlo on the fitted couplings, without anisotropy, polymorph S65. Those that aren't determined keep the damped fit's own values. The order parameter m is the root of the spins' share in their strongest wavevector, and the other columns are the largest cell's. χ is from the net moment's mean square with nothing subtracted, so in a cell with a net moment it grows with the cell
T (K)  m, 192 spins  m, 1024 spins  m, 3456 spins  C (k_B a spin)  χ (μB/T a spin)  net moment / saturation  wavevector
10.9   0.887         0.872          0.870          1.10            556              0.876                    0 0 0
14.5   0.849         0.831          0.821          0.93            375              0.829                    0 0 0
19.2   0.797         0.770          0.758          1.23            242              0.767                    0 0 0
23.7   0.736         0.686          0.688          1.47            161              0.696                    0 0 0
31.5   0.598         0.515          0.513          1.25            67.6             0.519                    0 0 0
41.8   0.448         0.285          0.179          1.30            3.3              0.120                    0 0 0.167
51.7   0.380         0.220          0.130          1.02            0.717            0.063                    0 0 0.167
68.6   0.346         0.183          0.108          0.64            0.173            0.036                    0 0.167 0
84.8   0.339         0.172          0.100          0.36            0.0996           0.031                    0 0.167 0

Peaks in that Monte Carlo, polymorph S65
spins  peak of m's variance (K)  maximum of smoothed C (K)  its height (k_B a spin)
192    38.42                     36.3                       1.40
1024   31.52                     33.8                       1.44
3456   34.25                     36.3                       1.46
peak of m's variance for 8 sets of couplings drawn from the fit's errors, each cooled through half as many temperatures, 192 spins (K): 42.63, 32.03, 8.41, 34.55, 21.96, 40.83, 48.93, 22.15
their standard deviation (K): 13.29
m at the lowest temperature (2 K), from the smallest cell to the largest: 0.980, 0.978, 0.977
the largest cell's strongest wavevector at the 40 temperatures below the peak: 0 0 0 at 40
its highest m there: 0.977

The lowest order after its own relaxation in r²SCAN+U+D4, polymorph S65
state         atoms  volume (Å³ an atom)  space group  E (eV)        gap (eV)  moments (μB)
lowest order  40     12.222               P1           -83031.31906  1.223     O |m| 0.00 to 0.10 V +0.83,+0.82 Mn +3.56,+4.15,+4.22,+3.56,+4.21,+4.18



Our DFT code, the lowest of the runs with spin–orbit coupling, polymorph S65. Fully relativistic potentials give this energy a zero of its own.
r²SCAN+U gives a shell that isn't half full too little orbital moment, in an f shell by several times, so its orbital and total moments here are unreliable
Magnetization: |M| = 29.9892 μB,  M = (-19.3524, +7.7464, +21.5599) μB
E sigma→0 (E₀):  -82952.955121 eV
--- Hubbard shell moments (per corrected site; Tr N in electrons; μ in μ_B) ---
  shell 0 (V): Tr N=3.0780  μ_S=(-0.7767, +0.3110, +0.8652)  μ_L=(+0.0144, -0.0055, -0.0164)  μ=(-0.7623, +0.3055, +0.8489)
  shell 1 (V): Tr N=3.0763  μ_S=(-0.7689, +0.3078, +0.8566)  μ_L=(+0.0085, -0.0047, -0.0130)  μ=(-0.7604, +0.3031, +0.8436)
  shell 2 (Mn): Tr N=4.9364  μ_S=(-2.6567, +1.0634, +2.9597)  μ_L=(+0.0134, -0.0045, -0.0149)  μ=(-2.6432, +1.0590, +2.9448)
  shell 3 (Mn): Tr N=5.1472  μ_S=(-3.0738, +1.2303, +3.4242)  μ_L=(+0.0000, -0.0000, +0.0001)  μ=(-3.0737, +1.2303, +3.4243)
  shell 4 (Mn): Tr N=5.1374  μ_S=(-3.0898, +1.2368, +3.4422)  μ_L=(-0.0000, +0.0000, +0.0000)  μ=(-3.0898, +1.2368, +3.4422)
  (the other shells' lines are left out)

Our DFT code, high-frequency dielectric tensor by linear response in HSE06, polymorph S65, and the hybrid's share of exact exchange
  3.918   -0.010    0.128
 -0.010    4.301   -0.051
  0.128   -0.051    4.167
3 / trace = 3 / 12.386 = 0.242
Our DFT code warned that the k-mesh looks too coarse for this response.

On the structure relaxed in r2SCAN+EpsX+D4, polymorph S65 (40 atoms, P1, 11.783 Å³ an atom). The gaps are between the points of a coarse k-mesh, and so are upper limits
method and order              E (eV)        gap (eV)  net moment (μB)  moments (μB)
r2SCAN+EpsX+D4, lowest order  -83026.82576  3.416     30.0             V +0.76,+0.75 Mn +3.36,+4.13,+4.19,+3.37,+4.19,+4.14
HSE06+D4, lowest order        -82903.27544  2.373     30.0             V +0.75,+0.74 Mn +3.32,+4.09,+4.15,+3.33,+4.15,+4.10

The lowest order's own cell after that relaxation, and its moments over 0.3 μB, polymorph S65
a =   4.6509  -0.0264  -0.0977  (Å; length 4.652)
b =   0.3245  10.1884   0.0015  (Å; length 10.194)
c =  -0.0173   2.5040   9.9471  (Å; length 10.257)
element  fractional position   moment (μB)
V        0.2070 0.5465 0.2699  +0.76
V        0.6015 0.5343 0.7739  +0.75
Mn       0.1463 0.0980 0.6774  +3.36
Mn       0.6102 0.3528 0.5947  +4.13
Mn       0.1751 0.7063 0.5302  +4.19
Mn       0.1522 0.0972 0.1717  +3.37
Mn       0.6281 0.3628 0.1154  +4.19
Mn       0.2038 0.7153 0.9988  +4.14

### Limits

An order is the lowest only among the collinear ones that were tried, and on the one state of the open shells that they started from. Any temperature is for classical spins with fitted couplings. For an open f shell that isn't half filled, those leave out the shell's large anisotropy, and the temperature is no prediction.

## Charges and bonding of Mn3VSb3O13 in polymorph S65

It is one ordered structure, in space group P1.

Bader's analysis divides space at the surfaces across which the electron density has no gradient, so that each nucleus has a basin. The basins were found in the density of all electrons, rebuilt from the projector-augmented waves, with the weights of Yu and Trinkle in critic2. The smooth valence density was then added up in them, since a grid can't resolve the cusps at the nuclei.

The cell has 40 atoms, and these vectors in Å, which fix the axes x, y and z and all fractional coordinates: a₁ = (4.6496, -0.0183, -0.0894); a₂ = (0.3425, 10.2857, -0.0027); a₃ = (0.0060, 2.5230, 10.0047). The density is that of r²SCAN+rVV10 in VASP at 600 eV, on a 4×2×2 mesh of k-points, and is tabulated on a grid of 80×180×180 points. A Hubbard U − J of 2.2 eV on the d shell of V and 1.7 eV on the d shell of Mn is added, as calculated in VASP for this composition, chosen within the range tried to match HSE06's moment, and the structure is kept as it was relaxed, without a U and with the relaxation's own spins. The spins are parallel, as in the relaxation, which need not be the lowest order.

```
       N       E                     dE             d eps       ncg     rms          rms(c)
DAV:   1     0.142460509879E+05    0.14246E+05   -0.76474E+04 19496   0.139E+04
DAV:   2     0.606683465019E+04   -0.81792E+04   -0.69598E+04 15840   0.272E+03
DAV:   3     0.144821366257E+04   -0.46186E+04   -0.43115E+04 17352   0.109E+03
DAV:   4     0.279646052393E+02   -0.14202E+04   -0.12897E+04 21280   0.781E+02
DAV:   5    -0.428526589004E+03   -0.45649E+03   -0.41448E+03 21736   0.615E+02
DAV:   6    -0.585797773385E+03   -0.15727E+03   -0.14858E+03 21568   0.377E+02    0.822E+01
DAV:   7    -0.484640530843E+03    0.10116E+03   -0.60491E+02 22016   0.233E+02    0.524E+01
DAV:   8    -0.491303201710E+03   -0.66627E+01   -0.25289E+02 22272   0.165E+02    0.433E+01
DAV:   9    -0.491851688923E+03   -0.54849E+00   -0.91056E+01 22272   0.953E+01    0.322E+01
DAV:  10    -0.495602960330E+03   -0.37513E+01   -0.43501E+01 22272   0.697E+01    0.217E+01
DAV:  11    -0.497121252691E+03   -0.15183E+01   -0.16680E+01 20232   0.560E+01    0.121E+01
DAV:  12    -0.498324744264E+03   -0.12035E+01   -0.10097E+01 22128   0.239E+01    0.750E+00
DAV:  13    -0.498446734202E+03   -0.12199E+00   -0.26330E+00 20816   0.234E+01    0.531E+00
DAV:  14    -0.498490507112E+03   -0.43773E-01   -0.14034E+00 22272   0.102E+01    0.202E+00
DAV:  15    -0.498507879727E+03   -0.17373E-01   -0.44742E-01 21424   0.754E+00    0.114E+00
DAV:  16    -0.498526272871E+03   -0.18393E-01   -0.21763E-01 22272   0.426E+00    0.730E-01
DAV:  17    -0.498530161988E+03   -0.38891E-02   -0.74230E-02 22224   0.282E+00    0.432E-01
DAV:  18    -0.498533691365E+03   -0.35294E-02   -0.33276E-02 22272   0.173E+00    0.227E-01
DAV:  19    -0.498535042264E+03   -0.13509E-02   -0.13884E-02 22272   0.122E+00    0.154E-01
DAV:  20    -0.498535636640E+03   -0.59438E-03   -0.58291E-03 22272   0.649E-01    0.707E-02
DAV:  21    -0.498535912024E+03   -0.27538E-03   -0.26018E-03 20016   0.544E-01    0.521E-02
DAV:  22    -0.498536035872E+03   -0.12385E-03   -0.11339E-03 17152   0.220E-01    0.334E-02
DAV:  23    -0.498536109405E+03   -0.73533E-04   -0.52353E-04 15312   0.194E-01    0.233E-02
DAV:  24    -0.498536136628E+03   -0.27223E-04   -0.21925E-04 12696   0.124E-01    0.131E-02
DAV:  25    -0.498536156644E+03   -0.20016E-04   -0.11305E-04 11880   0.921E-02    0.114E-02
DAV:  26    -0.498536159747E+03   -0.31030E-05   -0.51210E-05 10640   0.878E-02
   1 F= -.49853616E+03 E0= -.49853616E+03  d E =-.610942E-49  mag=    29.9997
```

This is critic2's table, with the atoms in order of atomic number. Volumes are in bohr³, each of 0.14818 Å³. The last column has the valence electrons in each basin, and the columns cp, ncp and mult, which label the sites, aren't used. Nor are Pop and Lap, the sums of the whole density and its Laplacian, which the cusps spoil.

```
* Integrated atomic properties
# Integrable properties 1 to 4
# Id   cp   ncp   Name  Z   mult     Volume            Pop             Lap          electrons
  1    1    1      O    8   --   8.40145541E+01  9.32518858E+00  1.56475559E-01  7.28002774E+00
  2    2    2      O    8   --   8.91888599E+01  9.30830835E+00 -1.75488746E-01  7.28195238E+00
  3    3    3      O    8   --   9.98913317E+01  9.28765037E+00  1.88670867E-01  7.28187532E+00
  4    4    4      O    8   --   9.56917400E+01  9.23628054E+00  2.13484609E-01  7.25684598E+00
  5    5    5      O    8   --   9.60439152E+01  9.27094661E+00  3.66047142E-02  7.25941900E+00
  6    6    6      O    8   --   8.33764984E+01  9.30427763E+00  9.55573049E-02  7.28869387E+00
  7    7    7      O    8   --   8.22254421E+01  9.29547329E+00  2.68299660E-01  7.29107122E+00
  8    8    8      O    8   --   9.79483539E+01  9.28426128E+00  1.55036068E-01  7.26315178E+00
  9    9    9      O    8   --   9.44136342E+01  9.05925788E+00 -3.31145284E-01  7.08617382E+00
  10   10   10     O    8   --   8.49465090E+01  9.27406564E+00  3.51482268E-01  7.26224481E+00
  11   11   11     O    8   --   8.33476030E+01  9.24277734E+00 -4.69467970E-01  7.25774567E+00
  12   12   12     O    8   --   8.73472820E+01  9.26730933E+00 -7.96118134E-02  7.25132635E+00
  13   13   13     O    8   --   8.25626944E+01  9.24129093E+00 -3.26801198E-02  7.21997927E+00
  14   14   14     O    8   --   8.43877221E+01  9.28152872E+00  3.02838615E-02  7.29168375E+00
  15   15   15     O    8   --   8.70635175E+01  9.32805636E+00 -1.30351271E-01  7.29507220E+00
  16   16   16     O    8   --   9.64036627E+01  9.25746671E+00 -1.25050015E-01  7.26940192E+00
  17   17   17     O    8   --   9.86152262E+01  9.30575030E+00 -9.46449236E-02  7.25293024E+00
  18   18   18     O    8   --   9.82305593E+01  9.27147298E+00  3.34372776E-02  7.27760132E+00
  19   19   19     O    8   --   8.34149271E+01  9.28084931E+00 -2.49591125E-01  7.28664295E+00
  20   20   20     O    8   --   8.30767133E+01  9.28803998E+00 -6.94141632E-02  7.28972104E+00
  21   21   21     O    8   --   9.91844041E+01  9.25392244E+00  5.48705363E-02  7.26038419E+00
  22   22   22     O    8   --   9.47781120E+01  9.06923156E+00 -1.13658183E-01  7.08838031E+00
  23   23   23     O    8   --   8.35639337E+01  9.26520347E+00  9.49484962E-02  7.26969623E+00
  24   24   24     O    8   --   8.33867220E+01  9.25130881E+00 -2.80282420E-01  7.27150929E+00
  25   25   25     O    8   --   9.02082967E+01  9.26211065E+00  6.42047715E-02  7.24925270E+00
  26   26   26     O    8   --   8.32200800E+01  9.22108939E+00  4.86339504E-02  7.23645418E+00
  27   27   27     V    23  --   5.37477073E+01  2.02946670E+01  5.86006050E-02  1.08497158E+01
  28   28   28     V    23  --   5.39043749E+01  2.11490500E+01 -1.75775778E-01  1.08471904E+01
  29   29   29     Mn   25  --   5.39048562E+01  2.27882453E+01  2.91997572E-02  1.31342915E+01
  30   30   30     Mn   25  --   7.84188431E+01  2.26495712E+01  6.45630611E-03  1.34049508E+01
  31   31   31     Mn   25  --   8.05458526E+01  2.28094889E+01 -5.42051947E-02  1.34073800E+01
  32   32   32     Mn   25  --   5.33018491E+01  2.34663883E+01  6.36341681E-02  1.31265739E+01
  33   33   33     Mn   25  --   7.87458129E+01  2.32096614E+01 -6.59513411E-03  1.33981321E+01
  34   34   34     Mn   25  --   8.01504067E+01  2.26337126E+01  4.23570960E-03  1.34236750E+01
  35   35   35     Sb   51  --   6.04782284E+01  4.63031347E+01  1.10616496E-03  1.19740297E+01
  36   36   36     Sb   51  --   6.33709670E+01  4.64661748E+01  2.83571738E-02  1.19745861E+01
  37   37   37     Sb   51  --   6.11813346E+01  5.22940724E+01  6.11627738E-02  1.19495263E+01
  38   38   38     Sb   51  --   6.20204352E+01  4.62551969E+01  1.32379748E-02  1.19511912E+01
  39   39   39     Sb   51  --   6.13694273E+01  4.86414434E+01  2.45573130E-01  1.19913464E+01
  40   40   40     Sb   51  --   6.13452024E+01  4.72939351E+01  8.44084356E-02  1.19481732E+01
------------------------------------------------------------------------------------------------
  Sum                            3.22901759E+03  7.06987860E+02 -9.59740620E-12  3.62000000E+02
```

critic2 took 10.1 s, reading the grids included, with 16 threads (AMD EPYC).

The basins hold 362.000 of the cell's 362 valence electrons, and fill 478.49 of its 478.49 Å³. An atom's charge is the valence count that the calculation gives it, less the electrons N in its basin. Its radius is that of a sphere of the basin's volume.

The moments are sums of VASP's spin density in soft-edged spheres round the atoms, as large as can be without overlapping (radii V 0.76 Å, Mn 0.86 Å). They miss the spin between the spheres, so they can lie below VASP's projected moments.

| Site | Atoms | Fractional position | Valence | N | Charge (e) | Volume (Å³) | Radius (Å) | Moment in a sphere (μB) |
| --- | --- | --- | --- | --- | --- | --- | --- | --- |
| Mn1 | 1 | 0.145 0.099 0.677 | 15 | 13.134 | +1.866 | 7.99 | 1.24 | +3.44 |
| Mn2 | 1 | 0.606 0.358 0.593 | 15 | 13.405 | +1.595 | 11.62 | 1.41 | +3.91 |
| Mn3 | 1 | 0.178 0.704 0.530 | 15 | 13.407 | +1.593 | 11.94 | 1.42 | +3.94 |
| Mn4 | 1 | 0.151 0.098 0.172 | 15 | 13.127 | +1.873 | 7.90 | 1.24 | +3.41 |
| Mn5 | 1 | 0.626 0.366 0.114 | 15 | 13.398 | +1.602 | 11.67 | 1.41 | +3.93 |
| Mn6 | 1 | 0.206 0.712 0.002 | 15 | 13.424 | +1.576 | 11.88 | 1.42 | +3.93 |
| V1 | 1 | 0.208 0.546 0.270 | 13 | 10.850 | +2.150 | 7.96 | 1.24 | +0.81 |
| V2 | 1 | 0.601 0.534 0.774 | 13 | 10.847 | +2.153 | 7.99 | 1.24 | +0.80 |
| Sb1 | 1 | 0.131 0.260 0.382 | 15 | 11.974 | +3.026 | 8.96 | 1.29 | +0.01 |
| Sb2 | 1 | 0.661 0.807 0.246 | 15 | 11.975 | +3.025 | 9.39 | 1.31 | +0.01 |
| Sb3 | 1 | 0.650 0.989 0.449 | 15 | 11.950 | +3.050 | 9.07 | 1.29 | +0.01 |
| Sb4 | 1 | 0.147 0.275 0.881 | 15 | 11.951 | +3.049 | 9.19 | 1.30 | +0.01 |
| Sb5 | 1 | 0.677 0.823 0.743 | 15 | 11.991 | +3.009 | 9.09 | 1.29 | +0.01 |
| Sb6 | 1 | 0.666 0.995 0.954 | 15 | 11.948 | +3.052 | 9.09 | 1.29 | +0.01 |
| O1 | 1 | 0.449 0.846 0.072 | 6 | 7.280 | -1.280 | 12.45 | 1.44 | +0.03 |
| O2 | 1 | 0.877 0.832 0.407 | 6 | 7.282 | -1.282 | 13.22 | 1.47 | +0.02 |
| O3 | 1 | 0.403 0.676 0.351 | 6 | 7.282 | -1.282 | 14.80 | 1.52 | +0.03 |
| O4 | 1 | 0.881 0.402 0.762 | 6 | 7.257 | -1.257 | 14.18 | 1.50 | +0.05 |
| O5 | 1 | 0.360 0.407 0.417 | 6 | 7.259 | -1.259 | 14.23 | 1.50 | +0.01 |
| O6 | 1 | 0.912 0.122 0.843 | 6 | 7.289 | -1.289 | 12.36 | 1.43 | +0.05 |
| O7 | 1 | 0.396 0.121 0.500 | 6 | 7.291 | -1.291 | 12.18 | 1.43 | +0.05 |
| O8 | 1 | 0.923 0.682 0.194 | 6 | 7.263 | -1.263 | 14.51 | 1.51 | +0.05 |
| O9 | 1 | 0.407 0.535 0.635 | 6 | 7.086 | -1.086 | 13.99 | 1.49 | -0.06 |
| O10 | 1 | 0.891 0.966 0.127 | 6 | 7.262 | -1.262 | 12.59 | 1.44 | +0.01 |
| O11 | 1 | 0.420 0.959 0.293 | 6 | 7.258 | -1.258 | 12.35 | 1.43 | +0.01 |
| O12 | 1 | 0.922 0.240 0.549 | 6 | 7.251 | -1.251 | 12.94 | 1.46 | 0.00 |
| O13 | 1 | 0.350 0.238 0.726 | 6 | 7.220 | -1.220 | 12.23 | 1.43 | -0.01 |
| O14 | 1 | 0.435 0.847 0.577 | 6 | 7.292 | -1.292 | 12.51 | 1.44 | +0.03 |
| O15 | 1 | 0.901 0.846 0.900 | 6 | 7.295 | -1.295 | 12.90 | 1.45 | +0.02 |
| O16 | 1 | 0.456 0.676 0.850 | 6 | 7.269 | -1.269 | 14.29 | 1.51 | +0.02 |
| O17 | 1 | 0.915 0.411 0.266 | 6 | 7.253 | -1.253 | 14.61 | 1.52 | +0.01 |
| O18 | 1 | 0.412 0.409 0.919 | 6 | 7.278 | -1.278 | 14.56 | 1.51 | +0.03 |
| O19 | 1 | 0.902 0.114 0.338 | 6 | 7.287 | -1.287 | 12.36 | 1.43 | +0.05 |
| O20 | 1 | 0.397 0.124 0.999 | 6 | 7.290 | -1.290 | 12.31 | 1.43 | +0.06 |
| O21 | 1 | 0.891 0.671 0.704 | 6 | 7.260 | -1.260 | 14.70 | 1.52 | +0.01 |
| O22 | 1 | 0.394 0.542 0.133 | 6 | 7.088 | -1.088 | 14.04 | 1.50 | -0.06 |
| O23 | 1 | 0.897 0.966 0.619 | 6 | 7.270 | -1.270 | 12.38 | 1.44 | +0.01 |
| O24 | 1 | 0.431 0.965 0.797 | 6 | 7.271 | -1.271 | 12.36 | 1.43 | +0.01 |
| O25 | 1 | 0.940 0.252 0.049 | 6 | 7.249 | -1.249 | 13.37 | 1.47 | 0.00 |
| O26 | 1 | 0.361 0.231 0.231 | 6 | 7.237 | -1.237 | 12.33 | 1.43 | -0.01 |

For an error bar the charges were found again in r²SCAN+U with lighter settings: 500 eV, a 2×1×1 mesh, a grid of 64×144×144 points and no rVV10.

```
* Integrated atomic properties
# Integrable properties 1 to 4
# Id   cp   ncp   Name  Z   mult     Volume            Pop             Lap          electrons
  1    1    1      O    8   --   8.39937866E+01  9.25222099E+00 -1.13274503E-01  7.28045833E+00
  2    2    2      O    8   --   8.91320111E+01  9.27150739E+00 -3.19071749E-03  7.28255865E+00
  3    3    3      O    8   --   9.98941405E+01  9.24618880E+00 -1.07536338E-01  7.28133616E+00
  4    4    4      O    8   --   9.55901279E+01  9.23346016E+00 -1.31385457E-02  7.25575723E+00
  5    5    5      O    8   --   9.59448885E+01  9.29916225E+00  1.38823352E-01  7.25768754E+00
  6    6    6      O    8   --   8.33411513E+01  9.23665675E+00  1.12141666E-01  7.29015091E+00
  7    7    7      O    8   --   8.21866865E+01  9.26186496E+00  4.32429188E-02  7.29260405E+00
  8    8    8      O    8   --   9.77944412E+01  9.41939129E+00 -5.34309336E-03  7.26171107E+00
  9    9    9      O    8   --   9.43871831E+01  9.09195174E+00 -1.00031073E-01  7.08166119E+00
  10   10   10     O    8   --   8.48652903E+01  9.34026730E+00 -3.69942257E-02  7.26169676E+00
  11   11   11     O    8   --   8.32181324E+01  9.28758046E+00  3.71769453E-02  7.25652855E+00
  12   12   12     O    8   --   8.73618631E+01  9.26918380E+00 -1.89362176E-01  7.25157408E+00
  13   13   13     O    8   --   8.24676693E+01  9.16981321E+00  8.77111513E-02  7.21670263E+00
  14   14   14     O    8   --   8.43427114E+01  9.43691104E+00 -5.40335390E-02  7.29192481E+00
  15   15   15     O    8   --   8.70417135E+01  9.26201701E+00  8.55064227E-02  7.29578976E+00
  16   16   16     O    8   --   9.63299455E+01  9.23068956E+00  6.03112968E-02  7.26845711E+00
  17   17   17     O    8   --   9.86041513E+01  9.20565961E+00  4.04640907E-03  7.25284382E+00
  18   18   18     O    8   --   9.81943265E+01  9.26660196E+00 -1.61699708E-01  7.27727584E+00
  19   19   19     O    8   --   8.33656241E+01  9.24434410E+00 -9.08099152E-02  7.28773207E+00
  20   20   20     O    8   --   8.30298804E+01  9.27670949E+00 -3.73192020E-02  7.29049698E+00
  21   21   21     O    8   --   9.91250271E+01  9.24411122E+00 -1.14858171E-02  7.26043404E+00
  22   22   22     O    8   --   9.48349935E+01  9.12872878E+00  2.35709408E-01  7.08421837E+00
  23   23   23     O    8   --   8.35116787E+01  9.28380207E+00  2.75079557E-02  7.26962312E+00
  24   24   24     O    8   --   8.33001247E+01  9.25304565E+00  6.64148219E-02  7.27142817E+00
  25   25   25     O    8   --   9.02353491E+01  9.29741484E+00 -1.74331956E-01  7.24999102E+00
  26   26   26     O    8   --   8.31492381E+01  9.26258031E+00 -1.02954695E-01  7.23428495E+00
  27   27   27     V    23  --   5.39673981E+01  2.02178953E+01 -4.75355025E-02  1.08584702E+01
  28   28   28     V    23  --   5.41240008E+01  1.98499515E+01 -1.17448863E-02  1.08558325E+01
  29   29   29     Mn   25  --   5.39867678E+01  2.20920280E+01 -1.00919016E-02  1.31349505E+01
  30   30   30     Mn   25  --   7.83718697E+01  2.22762361E+01  1.70340242E-02  1.34057866E+01
  31   31   31     Mn   25  --   8.03909641E+01  2.21121063E+01 -3.62155723E-03  1.34039967E+01
  32   32   32     Mn   25  --   5.33886978E+01  2.27454624E+01  5.74780659E-02  1.31292066E+01
  33   33   33     Mn   25  --   7.86262712E+01  2.30353790E+01 -5.05204071E-02  1.33968964E+01
  34   34   34     Mn   25  --   8.00629101E+01  2.26982453E+01  5.52744892E-02  1.34223440E+01
  35   35   35     Sb   51  --   6.06468695E+01  4.59772551E+01  8.10326540E-02  1.19735243E+01
  36   36   36     Sb   51  --   6.35765365E+01  4.58826178E+01  2.65810395E-02  1.19748946E+01
  37   37   37     Sb   51  --   6.13544795E+01  4.55141383E+01  4.34964030E-02  1.19484313E+01
  38   38   38     Sb   51  --   6.21851917E+01  4.58560141E+01  1.00160801E-01  1.19513543E+01
  39   39   39     Sb   51  --   6.15794910E+01  4.60359214E+01  3.98770003E-02  1.19917861E+01
  40   40   40     Sb   51  --   6.15140092E+01  4.55798808E+01  5.49293502E-03  1.19475974E+01
------------------------------------------------------------------------------------------------
  Sum                            3.22901759E+03  6.90644996E+02 -4.64435261E-12  3.61999999E+02
```

critic2 took 6.1 s, reading the grids included, with 16 threads (AMD EPYC).

Then they were found with those settings in the hybrid HSE06, with no U.

```
       N       E                     dE             d eps       ncg     rms          rms(c)
DAV:   1    -0.391250274607E+03   -0.39125E+03   -0.51221E+00  3184   0.210E+01    0.169E+00
DAV:   2    -0.391332569876E+03   -0.82295E-01   -0.68389E-01  3440   0.839E+00    0.132E+00
DAV:   3    -0.391330781504E+03    0.17884E-02   -0.13025E-01  3120   0.459E+00    0.109E+00
DAV:   4    -0.391331219677E+03   -0.43817E-03   -0.44442E-02  2880   0.202E+00    0.773E-01
DAV:   5    -0.391332175312E+03   -0.95563E-03   -0.22220E-02  2808   0.130E+00    0.558E-01
DAV:   6    -0.391332415312E+03   -0.24000E-03   -0.43223E-03  1768   0.868E-01    0.413E-01
DAV:   7    -0.391332402362E+03    0.12950E-04   -0.13256E-03  1352   0.630E-01    0.303E-01
DAV:   8    -0.391332434858E+03   -0.32496E-04   -0.99537E-04  1304   0.561E-01    0.230E-01
DAV:   9    -0.391332484058E+03   -0.49200E-04   -0.82693E-04  1296   0.507E-01    0.168E-01
DAV:  10    -0.391332546435E+03   -0.62377E-04   -0.75040E-04  1208   0.482E-01    0.129E-01
DAV:  11    -0.391332611105E+03   -0.64670E-04   -0.66611E-04  1200   0.462E-01    0.925E-02
DAV:  12    -0.391332676737E+03   -0.65632E-04   -0.62106E-04  1168   0.428E-01    0.724E-02
DAV:  13    -0.391332736161E+03   -0.59424E-04   -0.54744E-04  1128   0.422E-01    0.509E-02
DAV:  14    -0.391332791727E+03   -0.55566E-04   -0.50272E-04  1104   0.381E-01
   1 F= -.39133279E+03 E0= -.39133279E+03  d E =-.400419E-32  mag=    30.0000
```

```
* Integrated atomic properties
# Integrable properties 1 to 4
# Id   cp   ncp   Name  Z   mult     Volume            Pop             Lap          electrons
  1    1    1      O    8   --   8.40322181E+01  9.25694148E+00 -1.04106467E-01  7.28511767E+00
  2    2    2      O    8   --   8.92011135E+01  9.27668446E+00  7.63361691E-05  7.28770486E+00
  3    3    3      O    8   --   9.99665634E+01  9.25045953E+00 -1.23954865E-01  7.28557403E+00
  4    4    4      O    8   --   9.56278274E+01  9.23756593E+00 -2.00347205E-02  7.25965510E+00
  5    5    5      O    8   --   9.61088972E+01  9.30559903E+00  1.30571576E-01  7.26394215E+00
  6    6    6      O    8   --   8.33854343E+01  9.24158506E+00  1.03477382E-01  7.29500904E+00
  7    7    7      O    8   --   8.22254889E+01  9.26662303E+00  5.55896760E-02  7.29723601E+00
  8    8    8      O    8   --   9.78261145E+01  9.42240874E+00 -4.30062544E-03  7.26480994E+00
  9    9    9      O    8   --   9.43713118E+01  9.09222358E+00 -8.60477236E-02  7.08183822E+00
  10   10   10     O    8   --   8.49691422E+01  9.34848419E+00 -3.59695047E-02  7.26991845E+00
  11   11   11     O    8   --   8.33129859E+01  9.29498981E+00  3.14040472E-02  7.26389338E+00
  12   12   12     O    8   --   8.73558920E+01  9.27722975E+00 -2.00726157E-01  7.25945928E+00
  13   13   13     O    8   --   8.24488081E+01  9.17569765E+00  8.67865373E-02  7.22247780E+00
  14   14   14     O    8   --   8.43695960E+01  9.44117232E+00 -5.78460243E-02  7.29612550E+00
  15   15   15     O    8   --   8.70859974E+01  9.26717988E+00  7.71002966E-02  7.30091560E+00
  16   16   16     O    8   --   9.64818405E+01  9.23654513E+00  5.24378784E-02  7.27421583E+00
  17   17   17     O    8   --   9.87093013E+01  9.21180329E+00  1.09338541E-02  7.25872154E+00
  18   18   18     O    8   --   9.82804651E+01  9.27171650E+00 -1.60846604E-01  7.28219434E+00
  19   19   19     O    8   --   8.34108264E+01  9.24905066E+00 -9.20011966E-02  7.29229062E+00
  20   20   20     O    8   --   8.30663817E+01  9.28145431E+00 -4.06577188E-02  7.29513173E+00
  21   21   21     O    8   --   9.92180816E+01  9.24982573E+00 -1.06774173E-02  7.26598947E+00
  22   22   22     O    8   --   9.48159413E+01  9.12881810E+00  2.25061075E-01  7.08429969E+00
  23   23   23     O    8   --   8.35978021E+01  9.29084115E+00  3.16092106E-02  7.27657196E+00
  24   24   24     O    8   --   8.33903774E+01  9.26002701E+00  5.72571700E-02  7.27834676E+00
  25   25   25     O    8   --   9.02822431E+01  9.30574845E+00 -1.85190552E-01  7.25824108E+00
  26   26   26     O    8   --   8.31551794E+01  9.26940611E+00 -1.12642757E-01  7.24099222E+00
  27   27   27     V    23  --   5.39346842E+01  2.02077247E+01 -3.86649728E-02  1.08483466E+01
  28   28   28     V    23  --   5.41131595E+01  1.98405344E+01 -7.42020062E-03  1.08464841E+01
  29   29   29     Mn   25  --   5.38792705E+01  2.20614978E+01 -7.35567436E-03  1.31042808E+01
  30   30   30     Mn   25  --   7.86073615E+01  2.22881030E+01  1.36479391E-02  1.34176471E+01
  31   31   31     Mn   25  --   8.04416752E+01  2.21161641E+01  1.48485778E-03  1.34081837E+01
  32   32   32     Mn   25  --   5.33118393E+01  2.27177927E+01  6.06562121E-02  1.31015767E+01
  33   33   33     Mn   25  --   7.87999119E+01  2.30441390E+01 -4.42504125E-02  1.34056844E+01
  34   34   34     Mn   25  --   8.00740435E+01  2.27003137E+01  5.25794662E-02  1.34245964E+01
  35   35   35     Sb   51  --   6.03897391E+01  4.59645608E+01  9.84460032E-02  1.19612231E+01
  36   36   36     Sb   51  --   6.32746481E+01  4.58671563E+01  2.71388442E-02  1.19597716E+01
  37   37   37     Sb   51  --   6.10576551E+01  4.54980239E+01  4.31313737E-02  1.19327333E+01
  38   38   38     Sb   51  --   6.19154830E+01  4.58425861E+01  1.16708351E-01  1.19382741E+01
  39   39   39     Sb   51  --   6.13045913E+01  4.60221943E+01  5.04269214E-02  1.19784723E+01
  40   40   40     Sb   51  --   6.12176995E+01  4.55639024E+01  6.16858524E-03  1.19320522E+01
------------------------------------------------------------------------------------------------
  Sum                            3.22901759E+03  6.90644774E+02 -1.28558423E-11  3.61999999E+02
```

The error bar is the root of the sum of the squares of the two changes in each element's mean. It covers the settings and the choice between these two functionals, and not the choice of how to divide space.

| Element | First run (e) | Lighter settings (e) | HSE06 (e) | ± |
| --- | --- | --- | --- | --- |
| Mn | +1.684 | +1.684 | +1.690 | 0.005 |
| V | +2.152 | +2.143 | +2.153 | 0.013 |
| Sb | +3.035 | +3.035 | +3.050 | 0.014 |
| O | -1.255 | -1.254 | -1.259 | 0.005 |

Hirshfeld's rule divides space otherwise. It shares the density at each point among the atoms in proportion to their free, neutral densities, and usually gives smaller charges. Here it was applied to the smooth valence density of the first run.

```
* Integrated atomic properties
# Integrable properties 1 to 4
# Id   cp   ncp   Name  Z   mult     Volume            Pop             Lap          electrons
  1    1    1      O    8   --   5.20699170E+01  8.32843569E+00 -2.59663913E+00  6.27765518E+00
  2    2    2      O    8   --   5.38797099E+01  8.31608820E+00 -2.57373865E+00  6.28438269E+00
  3    3    3      O    8   --   5.74732397E+01  8.33394053E+00 -2.44886609E+00  6.32592157E+00
  4    4    4      O    8   --   5.61153137E+01  8.30049707E+00 -2.41161530E+00  6.31853488E+00
  5    5    5      O    8   --   5.59874484E+01  8.31905746E+00 -2.42762625E+00  6.30614707E+00
  6    6    6      O    8   --   5.15070999E+01  8.31112755E+00 -2.59459979E+00  6.28941553E+00
  7    7    7      O    8   --   5.09416077E+01  8.29304838E+00 -2.62312192E+00  6.28199547E+00
  8    8    8      O    8   --   5.70597333E+01  8.34847050E+00 -2.40431590E+00  6.32429711E+00
  9    9    9      O    8   --   5.73345436E+01  8.24114441E+00 -2.09495528E+00  6.27198805E+00
  10   10   10     O    8   --   5.29645327E+01  8.30139842E+00 -2.54193344E+00  6.28576781E+00
  11   11   11     O    8   --   5.24725950E+01  8.26768111E+00 -2.54964457E+00  6.27782401E+00
  12   12   12     O    8   --   5.28927331E+01  8.31763350E+00 -2.42373831E+00  6.30113792E+00
  13   13   13     O    8   --   5.18812591E+01  8.31119587E+00 -2.40179863E+00  6.28986160E+00
  14   14   14     O    8   --   5.21248720E+01  8.27977274E+00 -2.59738580E+00  6.28442038E+00
  15   15   15     O    8   --   5.27201771E+01  8.32377036E+00 -2.59371734E+00  6.28563049E+00
  16   16   16     O    8   --   5.57083094E+01  8.29870992E+00 -2.43696980E+00  6.30913047E+00
  17   17   17     O    8   --   5.76238232E+01  8.36394879E+00 -2.41841445E+00  6.30898449E+00
  18   18   18     O    8   --   5.66665156E+01  8.31632380E+00 -2.45876409E+00  6.32050914E+00
  19   19   19     O    8   --   5.13044538E+01  8.27859256E+00 -2.61145250E+00  6.27754973E+00
  20   20   20     O    8   --   5.13675123E+01  8.29167048E+00 -2.60751011E+00  6.28707425E+00
  21   21   21     O    8   --   5.77872170E+01  8.30953075E+00 -2.41599311E+00  6.31365149E+00
  22   22   22     O    8   --   5.74376481E+01  8.24889110E+00 -2.10417679E+00  6.27192794E+00
  23   23   23     O    8   --   5.20175856E+01  8.27553458E+00 -2.57727538E+00  6.27534821E+00
  24   24   24     O    8   --   5.19795269E+01  8.26272636E+00 -2.58515420E+00  6.27807799E+00
  25   25   25     O    8   --   5.41488450E+01  8.31753942E+00 -2.42418148E+00  6.30381229E+00
  26   26   26     O    8   --   5.20342643E+01  8.28282005E+00 -2.41412227E+00  6.29814293E+00
  27   27   27     V    23  --   1.30297130E+02  2.19629902E+01  4.34122224E+00  1.25085272E+01
  28   28   28     V    23  --   1.29757783E+02  2.28165617E+01  4.32174176E+00  1.25052537E+01
  29   29   29     Mn   25  --   1.07176368E+02  2.42627713E+01  3.99055448E+00  1.45927076E+01
  30   30   30     Mn   25  --   1.38462469E+02  2.38475411E+01  3.33387045E+00  1.45938005E+01
  31   31   31     Mn   25  --   1.41106560E+02  2.39985704E+01  3.35866973E+00  1.45876064E+01
  32   32   32     Mn   25  --   1.07366369E+02  2.49538629E+01  3.99453149E+00  1.45975920E+01
  33   33   33     Mn   25  --   1.38861561E+02  2.44087198E+01  3.37897155E+00  1.45888798E+01
  34   34   34     Mn   25  --   1.40628437E+02  2.38189327E+01  3.29430408E+00  1.45991889E+01
  35   35   35     Sb   51  --   1.28828175E+02  4.86198362E+01  5.66199328E+00  1.43229502E+01
  36   36   36     Sb   51  --   1.37054971E+02  4.87488612E+01  5.67172866E+00  1.42823733E+01
  37   37   37     Sb   51  --   1.29142004E+02  5.46005223E+01  5.81936343E+00  1.42804029E+01
  38   38   38     Sb   51  --   1.34576868E+02  4.85617379E+01  5.74603942E+00  1.42867916E+01
  39   39   39     Sb   51  --   1.30260433E+02  5.09438225E+01  5.59613358E+00  1.43220812E+01
  40   40   40     Sb   51  --   1.29997979E+02  4.96035806E+01  5.82858644E+00  1.42826558E+01
------------------------------------------------------------------------------------------------
  Sum                            3.22901759E+03  7.06987860E+02  3.33910677E-10  3.62000000E+02
```

critic2 took 17.4 s, reading the grids included, with 16 threads (AMD EPYC).

| Element | Valence | Mean N | Hirshfeld charge (e) | Bader charge (e) |
| --- | --- | --- | --- | --- |
| Mn | 15 | 14.593 | +0.407 | +1.684 |
| V | 13 | 12.507 | +0.493 | +2.152 |
| Sb | 15 | 14.296 | +0.704 | +3.035 |
| O | 6 | 6.294 | -0.294 | -1.255 |

The nominal charges are oxidation states that were assumed with the composition, and not calculated, so they need not be this structure's. Against them the mean Bader charges are Mn +1.68 for +2 (84%), V +2.15 for +5 (43%), Sb +3.04 for +5 (61%) and O -1.25 for -2 (63%).

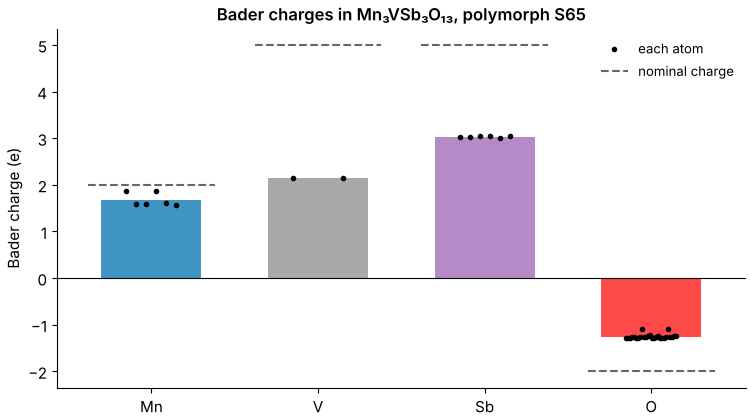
The Bader charge of each atom (dots) and each element's mean (bars), with the assumed nominal charges (dashed).

Neighbours are pairs with no third atom in the sphere that they span, and within 1.2 times either atom's nearest distance, with each distance scaled by the two covalent radii. A contact with under a fifth of the density of the densest one between the same elements is left out, as is one whose line dips twice. Along each pair's straight line the density of all electrons was interpolated, and its least value found. That lies close to the bond critical point of an unbent bond. It is low where closed shells touch, and higher where electrons are shared. Its place divides the distance into two radii.

| Pair | Distance (Å) | In the cell | Least density (e/Å³) | First radius (Å) | Second radius (Å) |
| --- | --- | --- | --- | --- | --- |
| V2–O9 | 1.678 | 1 | 1.484 | 0.86 | 0.82 |
| V1–O22 | 1.680 | 1 | 1.475 | 0.86 | 0.82 |
| V2–O4 | 1.885 | 1 | 0.799 | 0.94 | 0.94 |
| V1–O8 | 1.907 | 1 | 0.745 | 0.95 | 0.95 |
| V1–O5 | 1.915 | 1 | 0.757 | 0.96 | 0.96 |
| V2–O16 | 1.930 | 1 | 0.725 | 0.95 | 0.98 |
| V2–O18 | 1.962 | 1 | 0.667 | 0.96 | 1.00 |
| V1–O3 | 1.977 | 1 | 0.640 | 0.97 | 1.01 |
| V1–O17 | 1.978 | 1 | 0.654 | 0.97 | 1.01 |
| V2–O21 | 1.992 | 1 | 0.629 | 0.98 | 1.02 |
| Sb2–O8 | 1.927 | 1 | 0.946 | 0.98 | 0.94 |
| Sb6–O6 | 1.933 | 1 | 0.934 | 1.01 | 0.93 |
| Sb6–O20 | 1.939 | 1 | 0.922 | 0.99 | 0.95 |
| Sb3–O19 | 1.944 | 1 | 0.911 | 0.99 | 0.95 |
| Sb4–O4 | 1.947 | 1 | 0.902 | 0.99 | 0.95 |
| Sb3–O7 | 1.950 | 1 | 0.902 | 0.99 | 0.96 |
| Sb5–O21 | 1.956 | 1 | 0.920 | 1.00 | 0.96 |
| Sb1–O17 | 1.960 | 1 | 0.905 | 1.02 | 0.94 |
| Sb1–O12 | 1.962 | 1 | 0.890 | 1.00 | 0.96 |
| Sb2–O3 | 1.965 | 1 | 0.880 | 1.00 | 0.96 |
| Sb5–O16 | 1.967 | 1 | 0.889 | 1.00 | 0.96 |
| Sb4–O25 | 1.968 | 1 | 0.882 | 1.00 | 0.96 |
| Sb4–O18 | 1.976 | 1 | 0.848 | 1.03 | 0.95 |
| Sb1–O5 | 1.977 | 1 | 0.868 | 1.01 | 0.97 |
| Sb5–O15 | 1.977 | 1 | 0.858 | 1.01 | 0.97 |
| Sb4–O13 | 1.979 | 1 | 0.859 | 1.01 | 0.97 |
| Sb2–O1 | 1.980 | 1 | 0.846 | 1.01 | 0.97 |
| Sb1–O26 | 1.986 | 1 | 0.849 | 1.01 | 0.97 |
| Sb2–O2 | 1.991 | 1 | 0.831 | 1.02 | 0.98 |
| Sb3–O11 | 1.996 | 1 | 0.825 | 1.02 | 0.98 |
| Sb5–O14 | 1.996 | 1 | 0.822 | 1.02 | 0.98 |
| Sb6–O10 | 2.000 | 1 | 0.817 | 1.02 | 0.98 |
| Sb1–O19 | 2.001 | 1 | 0.787 | 1.02 | 0.98 |
| Sb1–O7 | 2.008 | 1 | 0.782 | 1.02 | 0.98 |
| Sb3–O14 | 2.012 | 1 | 0.797 | 1.03 | 0.99 |
| Sb5–O23 | 2.016 | 1 | 0.786 | 1.03 | 0.99 |
| Sb5–O24 | 2.020 | 1 | 0.775 | 1.03 | 0.99 |
| Sb6–O1 | 2.023 | 1 | 0.772 | 1.03 | 0.99 |
| Sb6–O24 | 2.031 | 1 | 0.761 | 1.04 | 1.00 |
| Sb3–O23 | 2.039 | 1 | 0.750 | 1.04 | 1.00 |
| Sb4–O20 | 2.039 | 1 | 0.727 | 1.04 | 1.00 |
| Sb3–O2 | 2.041 | 1 | 0.748 | 1.04 | 1.00 |
| Sb6–O15 | 2.052 | 1 | 0.725 | 1.05 | 1.01 |
| Sb4–O6 | 2.057 | 1 | 0.697 | 1.05 | 1.01 |
| Sb2–O11 | 2.059 | 1 | 0.713 | 1.05 | 1.01 |
| Sb2–O10 | 2.124 | 1 | 0.618 | 1.06 | 1.06 |
| Mn1–O13 | 1.905 | 1 | 0.764 | 0.93 | 0.97 |
| Mn4–O26 | 1.908 | 1 | 0.756 | 0.93 | 0.97 |
| Mn1–O12 | 1.965 | 1 | 0.652 | 0.96 | 1.00 |
| Mn4–O10 | 1.979 | 1 | 0.593 | 0.97 | 1.01 |
| Mn4–O25 | 1.985 | 1 | 0.625 | 0.97 | 1.01 |
| Mn2–O12 | 2.004 | 1 | 0.563 | 1.00 | 1.00 |
| Mn1–O23 | 2.012 | 1 | 0.541 | 0.97 | 1.05 |
| Mn6–O15 | 2.031 | 1 | 0.523 | 1.00 | 1.04 |
| Mn4–O11 | 2.035 | 1 | 0.519 | 1.00 | 1.04 |
| Mn2–O13 | 2.037 | 1 | 0.520 | 1.00 | 1.04 |
| Mn1–O24 | 2.044 | 1 | 0.508 | 1.00 | 1.04 |
| Mn6–O1 | 2.058 | 1 | 0.492 | 1.01 | 1.05 |
| Mn3–O9 | 2.059 | 1 | 0.488 | 1.03 | 1.03 |
| Mn5–O26 | 2.063 | 1 | 0.487 | 1.01 | 1.05 |
| Mn3–O14 | 2.065 | 1 | 0.481 | 1.01 | 1.05 |
| Mn6–O16 | 2.067 | 1 | 0.487 | 1.01 | 1.05 |
| Mn5–O25 | 2.068 | 1 | 0.483 | 1.01 | 1.05 |
| Mn2–O5 | 2.079 | 1 | 0.472 | 1.02 | 1.06 |
| Mn3–O2 | 2.081 | 1 | 0.464 | 1.02 | 1.06 |
| Mn6–O22 | 2.091 | 1 | 0.460 | 1.02 | 1.07 |
| Mn1–O6 | 2.096 | 1 | 0.469 | 1.03 | 1.07 |
| Mn4–O20 | 2.103 | 1 | 0.460 | 1.03 | 1.07 |
| Mn4–O19 | 2.124 | 1 | 0.435 | 1.04 | 1.08 |
| Mn5–O22 | 2.136 | 1 | 0.402 | 1.05 | 1.09 |
| Mn1–O7 | 2.154 | 1 | 0.408 | 1.06 | 1.10 |
| Mn2–O9 | 2.167 | 1 | 0.381 | 1.06 | 1.11 |
| Mn5–O18 | 2.171 | 1 | 0.383 | 1.06 | 1.11 |
| Mn5–O17 | 2.189 | 1 | 0.366 | 1.07 | 1.12 |
| Mn3–O3 | 2.214 | 1 | 0.347 | 1.08 | 1.13 |
| Mn3–O21 | 2.223 | 1 | 0.341 | 1.09 | 1.13 |
| Mn2–O4 | 2.285 | 1 | 0.297 | 1.12 | 1.17 |
| Mn6–O8 | 2.367 | 1 | 0.249 | 1.16 | 1.21 |

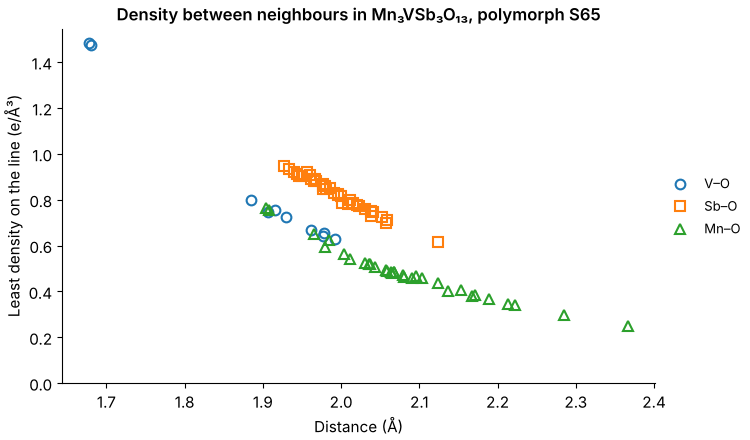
The least electron density on the straight line between each pair of neighbours, against their distance.

This is the density in e/Å³ along the densest contact of each pair of elements, against the share of the way from the first atom to the second.

| Share | V–O, 1.68 Å | Sb–O, 1.93 Å | Mn–O, 1.90 Å |
| --- | --- | --- | --- |
| 0.15 | 21.9 | 39.1 | 20.6 |
| 0.20 | 12.4 | 25.7 | 14 |
| 0.25 | 9.26 | 14.4 | 7.89 |
| 0.30 | 6.12 | 6.92 | 4.02 |
| 0.35 | 3.8 | 3.27 | 2.06 |
| 0.40 | 2.42 | 1.72 | 1.18 |
| 0.45 | 1.73 | 1.12 | 0.834 |
| 0.50 | 1.49 | 0.95 | 0.767 |
| 0.55 | 1.57 | 0.993 | 0.873 |
| 0.60 | 1.89 | 1.22 | 1.14 |
| 0.65 | 2.47 | 1.63 | 1.6 |
| 0.70 | 3.33 | 2.27 | 2.32 |
| 0.75 | 4.5 | 3.23 | 3.39 |
| 0.80 | 5.93 | 4.54 | 4.84 |
| 0.85 | 8.06 | 6.19 | 6.67 |

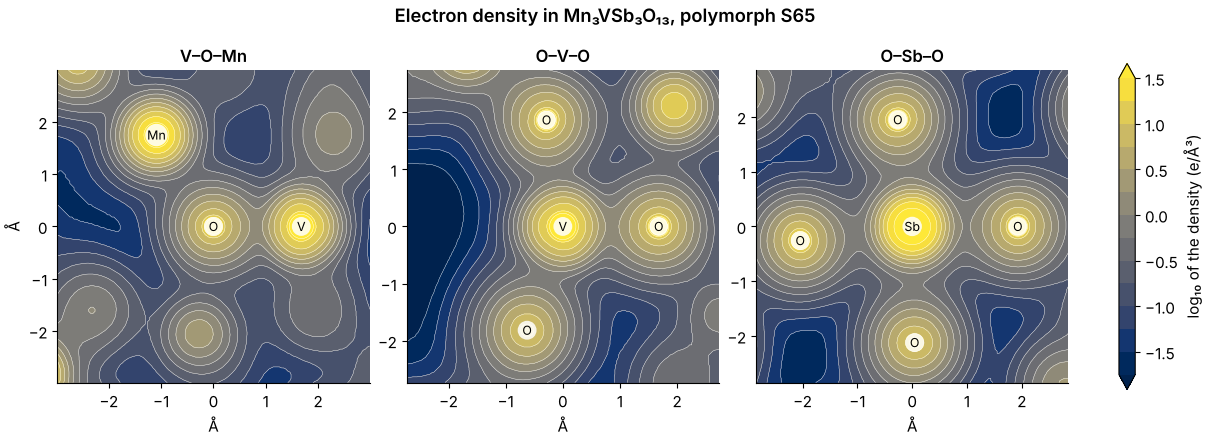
The density of all electrons in planes through V–O–Mn, O–V–O and O–Sb–O, with contours a quarter of a decade apart. Atoms within 0.35 Å of a plane are labelled.

The electron localisation function, ELF, is near 1 where electrons pair, 0.5 in a uniform gas, and near 0 between closed shells. It was found from the smooth valence orbitals, as the mean of the two spins', on a grid of 28×64×64 points, so it is only qualitative near a nucleus, and means nothing inside the cores. These are its values along the same lines.

| Share | V–O | Sb–O | Mn–O |
| --- | --- | --- | --- |
| 0.25 | 0.74 | 0.04 | 0.67 |
| 0.30 | 0.72 | 0.11 | 0.57 |
| 0.35 | 0.62 | 0.20 | 0.38 |
| 0.40 | 0.45 | 0.28 | 0.20 |
| 0.45 | 0.32 | 0.33 | 0.15 |
| 0.50 | 0.32 | 0.40 | 0.26 |
| 0.55 | 0.47 | 0.52 | 0.50 |
| 0.60 | 0.67 | 0.67 | 0.72 |
| 0.65 | 0.79 | 0.77 | 0.82 |
| 0.70 | 0.80 | 0.79 | 0.83 |
| 0.75 | 0.76 | 0.76 | 0.80 |

| Pair | Mean ELF where the density is least |
| --- | --- |
| V–O | 0.22 |
| Sb–O | 0.40 |
| Mn–O | 0.16 |

Its maxima above 0.6 that lie over 0.45 Å from every nucleus mark bonding pairs, lone pairs, or the closed outer shell of an anion or a cation. One this close to a heavy atom can lie inside its core. In a void with almost no density the function is unreliable. Those over 0.5 Å beyond the nearest atom's covalent radius aren't listed. This is the highest beside each site.

| Nearest site | ELF | Fractional position | Distance (Å) | Next nearest | Its distance (Å) |
| --- | --- | --- | --- | --- | --- |
| O23 | 0.88 | 0.000 0.938 0.609 | 0.58 | Mn1 | 2.08 |
| O11 | 0.88 | 0.321 0.922 0.312 | 0.61 | Mn4 | 2.15 |
| O14 | 0.88 | 0.321 0.875 0.578 | 0.59 | Mn3 | 2.07 |
| O1 | 0.88 | 0.357 0.875 0.094 | 0.59 | Sb2 | 2.07 |
| O2 | 0.88 | 0.000 0.844 0.391 | 0.61 | Mn3 | 1.92 |
| O15 | 0.88 | 0.000 0.875 0.875 | 0.59 | Mn6 | 2.06 |
| O26 | 0.88 | 0.464 0.203 0.266 | 0.61 | Sb1 | 2.13 |
| O10 | 0.88 | 0.000 0.938 0.109 | 0.63 | Mn4 | 2.05 |
| O24 | 0.88 | 0.357 0.922 0.828 | 0.61 | Sb5 | 2.10 |
| O3 | 0.88 | 0.500 0.641 0.391 | 0.64 | Sb2 | 2.14 |
| O4 | 0.88 | 0.964 0.422 0.719 | 0.60 | Sb4 | 2.11 |
| O18 | 0.88 | 0.321 0.453 0.922 | 0.62 | V2 | 2.06 |
| O13 | 0.88 | 0.464 0.203 0.750 | 0.64 | Mn1 | 2.09 |
| O8 | 0.88 | 0.821 0.656 0.172 | 0.62 | Sb2 | 2.02 |
| O20 | 0.88 | 0.464 0.156 0.031 | 0.61 | Mn4 | 2.07 |
| O6 | 0.88 | 0.821 0.156 0.812 | 0.58 | Sb6 | 2.08 |
| O19 | 0.88 | 0.821 0.141 0.297 | 0.57 | Sb3 | 2.11 |
| O7 | 0.88 | 0.464 0.156 0.531 | 0.63 | Mn1 | 2.13 |
| O25 | 0.88 | 0.857 0.219 0.031 | 0.58 | Sb4 | 2.06 |
| O21 | 0.88 | 0.000 0.656 0.734 | 0.59 | Mn3 | 2.23 |
| O12 | 0.88 | 0.821 0.203 0.547 | 0.61 | Mn2 | 2.01 |
| O17 | 0.87 | 0.821 0.422 0.297 | 0.57 | Sb1 | 2.18 |
| O5 | 0.86 | 0.464 0.406 0.453 | 0.61 | Mn2 | 1.54 |
| O16 | 0.86 | 0.357 0.688 0.875 | 0.56 | Mn6 | 1.57 |
| O22 | 0.86 | 0.500 0.531 0.109 | 0.58 | Mn5 | 1.77 |
| O9 | 0.86 | 0.321 0.562 0.594 | 0.59 | Mn3 | 1.57 |
| V1 | 0.85 | 0.143 0.547 0.312 | 0.54 | O5 | 1.83 |
| V2 | 0.84 | 0.679 0.531 0.812 | 0.53 | O4 | 1.79 |
| Mn4 | 0.73 | 0.071 0.109 0.141 | 0.48 | O25 | 1.63 |
| Mn3 | 0.72 | 0.179 0.750 0.516 | 0.46 | O14 | 1.78 |
| Mn2 | 0.72 | 0.607 0.312 0.609 | 0.45 | O13 | 1.77 |
| Mn5 | 0.72 | 0.536 0.375 0.125 | 0.45 | O26 | 1.84 |
| Mn1 | 0.72 | 0.107 0.125 0.703 | 0.46 | O13 | 1.70 |
| Mn6 | 0.72 | 0.214 0.750 0.969 | 0.45 | O15 | 1.77 |

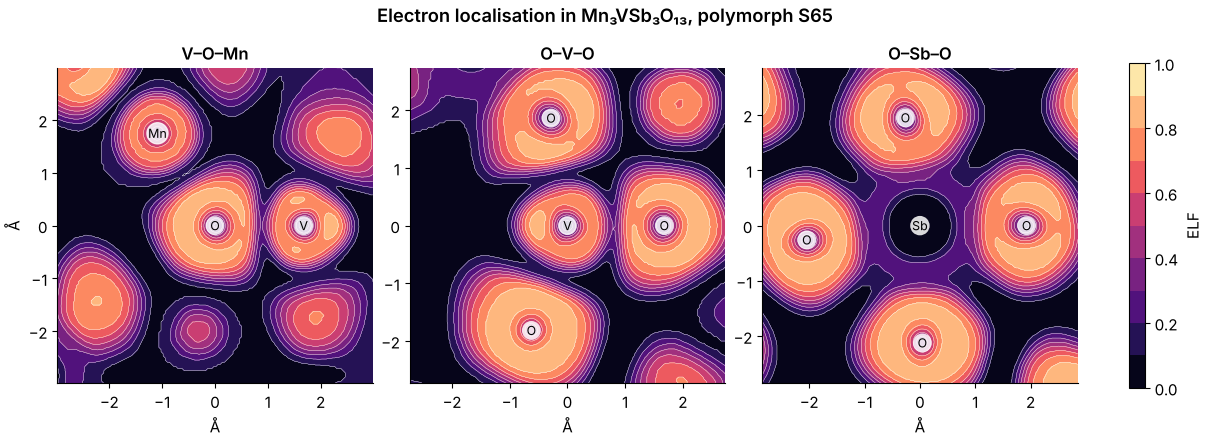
The electron localisation function of the valence electrons in planes through V–O–Mn, O–V–O and O–Sb–O. Atoms within 0.35 Å of a plane are labelled, and values inside their cores mean nothing. Any specks or ragged edges where the density is low are numerical noise.

VASP averages an electron's electrostatic energy in the smooth density over a small sphere round each nucleus. Between atoms of one element, a lower energy tends to bind the core electrons more tightly. It isn't a core level, which also feels exchange and correlation, and the true shape of the atom's own shells inside its sphere. So calculated core levels can split by more or less. These are VASP's values in eV, with the atoms in order of atomic number.

```
 average (electrostatic) potential at core
       1-118.9215       2-118.9846       3-118.2765       4-118.1790       5-118.4487
       6-118.6652       7-118.8935       8-118.2957       9-119.0584      10-118.9086
      11-119.0265      12-118.3548      13-118.3648      14-118.9094      15-118.9707
      16-118.6050      17-118.1832      18-118.1794      19-119.0184      20-118.6851
      21-118.3082      22-119.0456      23-119.2468      24-119.0783      25-118.2129
      26-118.3043      27-101.9170      28-101.9261      29 -94.3289      30 -92.4396
      31 -92.7227      32 -94.2900      33 -92.4626      34 -92.6044      35 -87.4603
      36 -87.8657      37 -88.1241      38 -87.4725      39 -87.7931      40 -87.9558
```

| Site | Energy at the core (eV) | Below the element's mean (eV) | Madelung potential of the Bader charges (V) | Of the nominal charges (V) |
| --- | --- | --- | --- | --- |
| Mn1 | -94.329 | +1.19 | -22.39 | -32.74 |
| Mn2 | -92.440 | -0.70 | -18.85 | -26.72 |
| Mn3 | -92.723 | -0.42 | -18.47 | -23.21 |
| Mn4 | -94.290 | +1.15 | -22.48 | -32.78 |
| Mn5 | -92.463 | -0.68 | -18.91 | -26.60 |
| Mn6 | -92.604 | -0.54 | -18.23 | -22.82 |
| V1 | -101.917 | 0.00 | -25.03 | -47.54 |
| V2 | -101.926 | 0.00 | -25.10 | -47.73 |
| Sb1 | -87.460 | -0.32 | -30.81 | -51.97 |
| Sb2 | -87.866 | +0.09 | -30.82 | -48.75 |
| Sb3 | -88.124 | +0.35 | -30.73 | -51.99 |
| Sb4 | -87.472 | -0.31 | -31.74 | -52.97 |
| Sb5 | -87.793 | +0.01 | -30.07 | -47.98 |
| Sb6 | -87.956 | +0.18 | -31.06 | -52.67 |
| O1 | -118.921 | +0.26 | +16.75 | +26.37 |
| O2 | -118.985 | +0.33 | +16.84 | +26.67 |
| O3 | -118.276 | -0.38 | +15.34 | +29.62 |
| O4 | -118.179 | -0.48 | +15.23 | +28.29 |
| O5 | -118.449 | -0.21 | +15.61 | +28.41 |
| O6 | -118.665 | +0.01 | +16.79 | +22.11 |
| O7 | -118.894 | +0.23 | +17.20 | +22.82 |
| O8 | -118.296 | -0.36 | +15.44 | +30.64 |
| O9 | -119.058 | +0.40 | +13.10 | +28.59 |
| O10 | -118.909 | +0.25 | +16.25 | +22.48 |
| O11 | -119.026 | +0.37 | +16.48 | +23.18 |
| O12 | -118.355 | -0.30 | +15.29 | +19.58 |
| O13 | -118.365 | -0.29 | +14.69 | +19.02 |
| O14 | -118.909 | +0.25 | +17.15 | +26.83 |
| O15 | -118.971 | +0.31 | +17.12 | +26.56 |
| O16 | -118.605 | -0.05 | +15.96 | +30.73 |
| O17 | -118.183 | -0.48 | +15.12 | +27.86 |
| O18 | -118.179 | -0.48 | +15.23 | +27.66 |
| O19 | -119.018 | +0.36 | +17.35 | +23.08 |
| O20 | -118.685 | +0.03 | +16.89 | +22.20 |
| O21 | -118.308 | -0.35 | +15.30 | +29.87 |
| O22 | -119.046 | +0.39 | +13.13 | +28.80 |
| O23 | -119.247 | +0.59 | +16.96 | +23.71 |
| O24 | -119.078 | +0.42 | +16.73 | +23.32 |
| O25 | -118.213 | -0.45 | +15.00 | +19.53 |
| O26 | -118.304 | -0.35 | +15.19 | +19.57 |

The Madelung potentials are Ewald sums over point charges at the other nuclei. A higher one binds electrons more tightly, but it leaves out the atom's own charge and the shapes of its neighbours, so it need not follow small shifts. Their energy, E = ½ Σ qV, is -17.39 eV per atom with the Bader charges and -45.66 with the nominal ones.

## Thermal expansion and heat capacity of polymorph S65

The phonons here are calculated in the learned interatomic potential that was used for the structure search.

A harmonic crystal doesn't expand. A real one does because its frequencies change with strain, so that straining it can lower the phonons' free energy at the cost of some elastic energy. Two routes are taken. The first expands to first order about the static structure, which gives every direction. The second finds the least of the free energy over several volumes, which also gives the bulk modulus against temperature, but it keeps the static shape of the cell at each volume. Neither includes the change of frequency that the phonons' own amplitudes bring.

### Polymorph S65

The structure (P1, 40 atoms) was taken from DFT and relaxed again in the learned potential, since phonons need a structure at rest in the forces that are used. Its volume went from 11.963 to 11.921 Å³ per atom, a change of −0.4%, and the furthest that an atom moved within the cell was 0.066 Å. The conventional cell is then a = 4.669, b = 10.267 and c = 10.263 Å, with α = 104.1°, β = 91.2° and γ = 91.5°.

The force constants come from moving each of the 40 atoms of the primitive cell by ±0.02 Å along three axes, in a supercell of 3440 atoms whose shortest repeat is 35.4 Å. On a mesh of 12×6×6 wave vectors, which avoids Γ, the frequencies reach 27.52 THz and average 11.87 THz. The lowest is 0.42 THz, so none is imaginary.

The mesh's modes are spread as follows, per atom of the crystal. Each mode is divided among the elements by their shares of its kinetic energy.

| Frequency (THz) | All | O | V | Mn | Sb |
| --- | --- | --- | --- | --- | --- |
| 0.00 to 0.92 | 0.0024 | 0.0006 | 0.0002 | 0.0005 | 0.0011 |
| 0.92 to 1.83 | 0.0189 | 0.0048 | 0.0011 | 0.0040 | 0.0091 |
| 1.83 to 2.75 | 0.0741 | 0.0174 | 0.0051 | 0.0166 | 0.0351 |
| 2.75 to 3.67 | 0.1168 | 0.0250 | 0.0064 | 0.0283 | 0.0571 |
| 3.67 to 4.59 | 0.1663 | 0.0361 | 0.0116 | 0.0659 | 0.0527 |
| 4.59 to 5.50 | 0.2063 | 0.0562 | 0.0094 | 0.0873 | 0.0534 |
| 5.50 to 6.42 | 0.1845 | 0.0747 | 0.0099 | 0.0615 | 0.0384 |
| 6.42 to 7.34 | 0.1764 | 0.0851 | 0.0117 | 0.0469 | 0.0327 |
| 7.34 to 8.26 | 0.1461 | 0.0837 | 0.0051 | 0.0286 | 0.0287 |
| 8.26 to 9.17 | 0.1593 | 0.0942 | 0.0057 | 0.0267 | 0.0327 |
| 9.17 to 10.09 | 0.1510 | 0.1005 | 0.0076 | 0.0234 | 0.0195 |
| 10.09 to 11.01 | 0.1845 | 0.1213 | 0.0161 | 0.0262 | 0.0209 |
| 11.01 to 11.92 | 0.1336 | 0.1030 | 0.0074 | 0.0105 | 0.0126 |
| 11.92 to 12.84 | 0.0446 | 0.0352 | 0.0029 | 0.0026 | 0.0039 |
| 12.84 to 13.76 | 0.0851 | 0.0639 | 0.0118 | 0.0035 | 0.0059 |
| 13.76 to 14.68 | 0.1017 | 0.0871 | 0.0074 | 0.0017 | 0.0056 |
| 14.68 to 15.59 | 0.1105 | 0.0996 | 0.0033 | 0.0024 | 0.0053 |
| 15.59 to 16.51 | 0.0922 | 0.0856 | 0.0013 | 0.0023 | 0.0030 |
| 16.51 to 17.43 | 0.1167 | 0.1073 | 0.0023 | 0.0033 | 0.0038 |
| 17.43 to 18.35 | 0.1045 | 0.0959 | 0.0022 | 0.0025 | 0.0039 |
| 18.35 to 19.26 | 0.1330 | 0.1218 | 0.0033 | 0.0013 | 0.0067 |
| 19.26 to 20.18 | 0.0986 | 0.0889 | 0.0027 | 0.0008 | 0.0062 |
| 20.18 to 21.10 | 0.0935 | 0.0868 | 0.0010 | 0.0009 | 0.0049 |
| 21.10 to 22.01 | 0.0905 | 0.0867 | 0.0005 | 0.0013 | 0.0021 |
| 22.01 to 22.93 | 0.0507 | 0.0481 | 0.0005 | 0.0004 | 0.0017 |
| 22.93 to 23.85 | 0.0731 | 0.0693 | 0.0013 | 0.0005 | 0.0021 |
| 23.85 to 24.77 | 0.0352 | 0.0330 | 0.0009 | 0.0003 | 0.0010 |
| 26.60 to 27.52 | 0.0500 | 0.0383 | 0.0115 | 0.0001 | 0.0001 |

#### Heat capacity and entropy

With x = hν/kT, a mode adds k·x²eˣ/(eˣ − 1)² to the heat capacity, k[x/(eˣ − 1) − ln(1 − e⁻ˣ)] to the entropy, and hν/2 + kT ln(1 − e⁻ˣ) to the free energy. These are averaged over the mesh, and given per atom. The mean square frequency is 182.25 THz², which corresponds to a Debye temperature of (h/k)·√(5⟨ν²⟩/3) = 836 K.

| T (K) | Free energy (meV) | Energy (meV) | Entropy (k) | Cv (k) | Cv (J/(g K)) |
| --- | --- | --- | --- | --- | --- |
| 0 | 73.62 | 73.62 | 0.0000 | 0.0000 | 0.0000 |
| 30 | 73.61 | 73.67 | 0.0247 | 0.0748 | 0.0158 |
| 40 | 73.57 | 73.77 | 0.0568 | 0.1554 | 0.0328 |
| 50 | 73.51 | 73.94 | 0.1018 | 0.2546 | 0.0536 |
| 75 | 73.13 | 74.79 | 0.2571 | 0.5333 | 0.1124 |
| 100 | 72.37 | 76.24 | 0.4488 | 0.8097 | 0.1706 |
| 125 | 71.18 | 78.26 | 0.6573 | 1.0646 | 0.2244 |
| 150 | 69.54 | 80.81 | 0.8721 | 1.2947 | 0.2729 |
| 200 | 64.85 | 87.25 | 1.2997 | 1.6800 | 0.3541 |
| 250 | 58.36 | 95.15 | 1.7076 | 1.9733 | 0.4159 |
| 300 | 50.18 | 104.15 | 2.0877 | 2.1916 | 0.4619 |
| 350 | 40.42 | 113.96 | 2.4383 | 2.3537 | 0.4961 |
| 400 | 29.21 | 124.37 | 2.7609 | 2.4751 | 0.5216 |
| 450 | 16.66 | 135.24 | 3.0580 | 2.5672 | 0.5410 |
| 500 | 2.89 | 146.46 | 3.3323 | 2.6381 | 0.5560 |
| 600 | −27.99 | 169.66 | 3.8228 | 2.7376 | 0.5770 |
| 700 | −62.82 | 193.55 | 4.2500 | 2.8020 | 0.5905 |
| 800 | −101.10 | 217.89 | 4.6272 | 2.8457 | 0.5997 |
| 900 | −142.45 | 242.56 | 4.9642 | 2.8765 | 0.6062 |
| 1000 | −186.56 | 267.45 | 5.2685 | 2.8991 | 0.6110 |

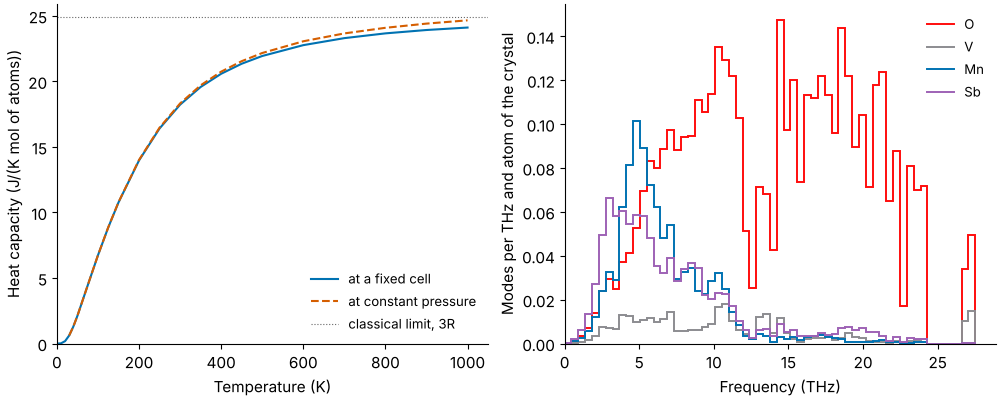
The lattice's heat capacity in S65 (left), and the density of the phonons from which it comes, divided among the elements by their shares of each mode's kinetic energy (right).

#### Stiffness

The cell was strained by ±0.6% in each of the six Voigt directions, with shears as engineering strains, and its atoms were relaxed each time. x, y and z are the Cartesian axes in which the conventional cell's unit vectors are a = (−1.000, 0.009, 0.026), b = (0.035, 0.999, −0.005), c = (−0.007, −0.248, −0.969). Stresses are in GPa, and positive in tension.

| Strain | xx | yy | zz | yz | xz | xy | Energy (meV/atom) | Largest shift (Å) |
| --- | --- | --- | --- | --- | --- | --- | --- | --- |
| +xx | 1.054 | 0.613 | 0.587 | −0.022 | 0.027 | −0.089 | 0.238 | 0.013 |
| −xx | −1.075 | −0.638 | −0.614 | 0.022 | −0.027 | 0.095 | 0.241 | 0.013 |
| +yy | 0.611 | 1.616 | 0.697 | −0.074 | 0.006 | −0.038 | 0.364 | 0.011 |
| −yy | −0.640 | −1.658 | −0.723 | 0.080 | −0.002 | 0.043 | 0.370 | 0.011 |
| +zz | 0.585 | 0.698 | 1.480 | 0.014 | 0.018 | −0.074 | 0.334 | 0.011 |
| −zz | −0.615 | −0.722 | −1.519 | −0.016 | −0.019 | 0.075 | 0.339 | 0.011 |
| +yz | −0.025 | −0.080 | 0.015 | 0.379 | 0.044 | −0.003 | 0.086 | 0.010 |
| −yz | 0.019 | 0.075 | −0.016 | −0.381 | −0.048 | 0.005 | 0.087 | 0.010 |
| +xz | 0.020 | 0.002 | 0.015 | 0.048 | 0.318 | −0.027 | 0.073 | 0.010 |
| −xz | −0.033 | −0.006 | −0.022 | −0.044 | −0.326 | 0.029 | 0.074 | 0.011 |
| +xy | −0.095 | −0.043 | −0.074 | −0.004 | −0.028 | 0.479 | 0.109 | 0.010 |
| −xy | 0.089 | 0.038 | 0.074 | 0.004 | 0.028 | −0.478 | 0.108 | 0.010 |

Each column of the stiffness is the difference between two such stresses over 0.012. So C₁₁ = (1.054 − (−1.075))/0.012 = 177.4 GPa. Making the matrix symmetric and giving it the relaxed structure's symmetry changes no entry by more than 0.1 GPa.

| C (GPa) | xx | yy | zz | yz | xz | xy |
| --- | --- | --- | --- | --- | --- | --- |
| xx | 177.4 | 104.2 | 100.0 | −3.6 | 4.4 | −15.3 |
| yy | 104.2 | 272.8 | 118.4 | −12.9 | 0.7 | −6.7 |
| zz | 100.0 | 118.4 | 249.9 | 2.6 | 3.1 | −12.4 |
| yz | −3.6 | −12.9 | 2.6 | 63.3 | 7.7 | −0.7 |
| xz | 4.4 | 0.7 | 3.1 | 7.7 | 53.7 | −4.7 |
| xy | −15.3 | −6.7 | −12.4 | −0.7 | −4.7 | 79.8 |

Its least eigenvalue is 48.7 GPa, so it resists every strain. Its inverse is the compliance S, and one over the sum of S's upper left nine entries is the static bulk modulus under even pressure, 139.9 GPa.

#### Grüneisen parameters

The force constants were calculated again in each of the twelve strained cells. A mode with eigenvector e and angular frequency ω then has γᵢ = −⟨e|∂D/∂εᵢ|e⟩/(2ω²) = −∂ln ω/∂εᵢ, where D is the dynamical matrix, and its volume parameter is the mean of γ along x, y and z. The optical modes at Γ are these. Modes within 0.005 THz share their mean. No separate long-range electric term is added to the phonons, so the splitting of longitudinal from transverse optical modes is missing at Γ and rough near it.

| Mode | THz | Mostly | γ xx | γ yy | γ zz | γ volume |
| --- | --- | --- | --- | --- | --- | --- |
| 4 | 2.40 | Sb 39% | 3.06 | 0.82 | 2.03 | 1.97 |
| 5 | 2.76 | Sb 59% | 0.99 | 0.75 | 0.00 | 0.58 |
| 6 | 2.95 | Sb 49% | 1.98 | −0.28 | 0.33 | 0.68 |
| 7 | 3.09 | Sb 50% | 1.16 | 0.88 | 0.04 | 0.70 |
| 8 | 3.16 | Sb 53% | 1.56 | 0.29 | 1.13 | 1.00 |
| 9 | 3.56 | Sb 47% | 1.05 | 0.30 | 0.73 | 0.69 |
| 10 | 3.60 | Mn 39% | 1.18 | −1.03 | 1.40 | 0.52 |
| 11 | 3.85 | Mn 48% | 1.88 | 0.42 | 1.46 | 1.25 |
| 12 | 4.08 | Mn 37% | 0.83 | 0.35 | 0.84 | 0.67 |
| 13 | 4.09 | Mn 36% | 1.69 | 0.58 | 1.63 | 1.30 |
| 14 | 4.34 | Mn 47% | 1.57 | 0.72 | 1.35 | 1.21 |
| 15 | 4.50 | Mn 57% | 1.44 | 0.75 | 1.78 | 1.32 |
| 16 | 4.56 | Mn 56% | 1.51 | 0.57 | 1.54 | 1.21 |
| 17 | 4.68 | Mn 40% | 0.90 | 0.71 | 0.22 | 0.61 |
| 18 | 4.75 | Mn 62% | 1.52 | 1.34 | 0.36 | 1.07 |
| 19 | 5.00 | Mn 44% | 1.05 | 0.49 | 0.55 | 0.70 |
| 20 | 5.16 | Mn 49% | 1.05 | 0.53 | 1.67 | 1.08 |
| 21 | 5.30 | Mn 50% | 0.30 | 0.51 | 1.23 | 0.68 |
| 22 | 5.37 | Mn 67% | 1.41 | 0.63 | 0.73 | 0.92 |
| 23 | 5.44 | Sb 40% | 0.04 | 0.11 | 0.15 | 0.10 |
| 24 | 5.58 | O 49% | 0.18 | −0.13 | 0.34 | 0.13 |
| 25 | 5.67 | Mn 52% | 0.67 | 0.66 | 1.81 | 1.05 |
| 26 | 5.92 | O 37% | 0.66 | 1.06 | 0.52 | 0.74 |
| 27 | 6.05 | Mn 52% | 0.67 | 0.95 | 0.86 | 0.83 |
| 28 | 6.13 | O 58% | 0.64 | 0.26 | 0.68 | 0.53 |
| 29 | 6.27 | O 41% | 0.84 | 1.11 | 0.56 | 0.84 |
| 30 | 6.43 | O 54% | 0.84 | 0.63 | 0.35 | 0.61 |
| 31 | 6.50 | O 40% | 0.99 | 0.72 | 0.56 | 0.76 |
| 32 | 6.63 | O 45% | 0.64 | 0.64 | 0.81 | 0.70 |
| 33 | 6.68 | O 69% | 1.02 | 0.63 | 0.63 | 0.76 |
| 34 | 6.77 | Mn 39% | 1.03 | 0.96 | 1.35 | 1.11 |
| 35 | 6.98 | O 45% | 1.42 | 1.02 | 1.20 | 1.21 |
| 36 | 7.05 | O 41% | 1.38 | 0.82 | 0.91 | 1.04 |
| 37 | 7.20 | O 45% | 1.54 | 1.23 | 1.35 | 1.38 |
| 38 | 7.33 | O 41% | 1.27 | 1.07 | 1.31 | 1.21 |
| 39 | 7.54 | O 52% | 1.12 | 1.28 | 1.19 | 1.20 |
| 40 | 7.62 | O 69% | 1.19 | 0.68 | 0.90 | 0.92 |
| 41 | 7.78 | O 50% | 1.03 | 0.56 | 1.05 | 0.88 |
| 42 | 7.85 | Mn 43% | 1.14 | 0.88 | 0.91 | 0.98 |
| 43 | 8.03 | O 61% | 0.87 | 0.70 | 0.70 | 0.76 |
| 44 | 8.24 | O 60% | 1.16 | 0.72 | 0.77 | 0.89 |
| 45 | 8.34 | O 58% | 0.84 | 0.50 | 1.46 | 0.93 |
| 46 | 8.54 | O 42% | 1.15 | 0.94 | 0.76 | 0.95 |
| 47 | 8.62 | O 52% | 0.61 | 0.52 | 0.81 | 0.65 |
| 48 | 8.73 | O 69% | 0.75 | 0.65 | 0.55 | 0.65 |
| 49 | 9.01 | O 69% | 0.93 | 0.58 | 0.78 | 0.76 |
| 50 | 9.12 | O 62% | 0.89 | 0.66 | 1.07 | 0.88 |
| 51 | 9.36 | O 71% | 0.81 | 0.61 | 0.50 | 0.64 |
| 52 | 9.39 | O 56% | 0.94 | 1.12 | 0.75 | 0.93 |
| 53 | 9.51 | O 69% | 0.76 | 0.48 | 0.53 | 0.59 |
| 54 | 9.69 | O 67% | 1.13 | 0.86 | 0.64 | 0.88 |
| 55 | 9.72 | O 66% | 0.96 | 0.53 | 0.50 | 0.66 |
| 56 | 9.85 | O 73% | 0.79 | 0.46 | 0.52 | 0.59 |
| 57 | 10.11 | O 82% | 0.83 | 0.68 | 0.20 | 0.57 |
| 58 | 10.12 | O 77% | 0.91 | 0.35 | 0.56 | 0.61 |
| 59 | 10.30 | O 71% | 0.93 | 0.53 | 0.83 | 0.76 |
| 60 | 10.42 | O 53% | 1.29 | 1.10 | 1.20 | 1.19 |
| 61 | 10.58 | O 72% | 0.72 | 0.48 | 0.92 | 0.71 |
| 62 | 10.78 | O 61% | 1.74 | 2.09 | 0.96 | 1.60 |
| 63 | 10.87 | O 67% | 0.83 | 0.93 | 0.78 | 0.85 |
| 64 | 10.91 | O 55% | 1.76 | 2.07 | 1.01 | 1.61 |
| 65 | 11.14 | O 72% | 1.53 | 1.43 | 1.08 | 1.34 |
| 66 | 11.31 | O 87% | 1.00 | 0.82 | 0.36 | 0.73 |
| 67 | 11.45 | O 85% | 0.94 | 0.57 | 0.55 | 0.69 |
| 68 | 11.66 | O 82% | 1.10 | 0.90 | 0.66 | 0.89 |
| 69 | 11.72 | O 74% | 1.03 | 0.68 | 0.76 | 0.82 |
| 70 | 12.12 | O 87% | 1.05 | 0.60 | 0.62 | 0.76 |
| 71 | 12.69 | O 82% | 0.98 | 1.68 | 0.04 | 0.90 |
| 72 | 13.22 | O 74% | 1.33 | 1.80 | 1.04 | 1.39 |
| 73 | 13.43 | O 72% | 1.30 | 2.10 | 0.97 | 1.46 |
| 74 | 13.58 | O 73% | 1.45 | 1.89 | 0.94 | 1.43 |
| 75 | 13.81 | O 81% | 1.34 | 1.61 | 1.45 | 1.47 |
| 76 | 14.25 | O 92% | 1.09 | 1.43 | 1.04 | 1.19 |
| 77 | 14.45 | O 85% | 1.43 | 1.71 | 1.51 | 1.55 |
| 78 | 14.61 | O 88% | 1.15 | 1.48 | 1.47 | 1.36 |
| 79 | 14.77 | O 87% | 1.57 | 2.08 | 1.40 | 1.68 |
| 80 | 15.07 | O 89% | 1.10 | 1.55 | 1.34 | 1.33 |
| 81 | 15.09 | O 88% | 0.97 | 1.59 | 1.08 | 1.21 |
| 82 | 15.59 | O 90% | 0.93 | 1.52 | 1.16 | 1.20 |
| 83 | 15.67 | O 93% | 1.07 | 1.34 | 1.26 | 1.22 |
| 84 | 15.88 | O 93% | 1.20 | 1.44 | 1.70 | 1.45 |
| 85 | 16.28 | O 94% | 0.91 | 1.28 | 1.24 | 1.14 |
| 86 | 16.48 | O 92% | 0.75 | 1.35 | 1.24 | 1.11 |
| 87 | 16.56 | O 93% | 0.98 | 1.41 | 1.17 | 1.19 |
| 88 | 16.62 | O 92% | 0.75 | 1.51 | 1.03 | 1.10 |
| 89 | 16.78 | O 96% | 0.67 | 1.37 | 1.10 | 1.05 |
| 90 | 17.02 | O 90% | 0.85 | 1.24 | 1.55 | 1.21 |
| 91 | 17.46 | O 91% | 0.92 | 1.74 | 1.14 | 1.27 |
| 92 | 17.58 | O 90% | 0.81 | 1.47 | 0.87 | 1.05 |
| 93 | 17.94 | O 94% | 0.88 | 1.45 | 1.11 | 1.14 |
| 94 | 18.11 | O 93% | 0.89 | 1.40 | 0.90 | 1.06 |
| 95 | 18.32 | O 91% | 0.70 | 1.51 | 0.95 | 1.05 |
| 96 | 18.44 | O 93% | 0.92 | 1.06 | 1.65 | 1.21 |
| 97 | 18.65 | O 94% | 0.76 | 2.12 | 1.18 | 1.36 |
| 98 | 18.71 | O 90% | 0.72 | 1.68 | 1.27 | 1.22 |
| 99 | 18.94 | O 88% | 0.88 | 1.59 | 1.30 | 1.26 |
| 100 | 19.03 | O 93% | 0.72 | 1.36 | 1.48 | 1.19 |
| 101 | 19.30 | O 93% | 0.79 | 1.35 | 1.40 | 1.18 |
| 102 | 19.49 | O 91% | 0.73 | 1.25 | 1.03 | 1.00 |
| 103 | 19.57 | O 90% | 0.83 | 1.37 | 1.24 | 1.15 |
| 104 | 20.09 | O 93% | 0.72 | 1.04 | 1.37 | 1.04 |
| 105 | 20.38 | O 91% | 0.79 | 1.09 | 1.23 | 1.04 |
| 106 | 20.58 | O 90% | 0.71 | 0.94 | 1.30 | 0.98 |
| 107 | 20.93 | O 93% | 0.79 | 1.04 | 1.04 | 0.96 |
| 108 | 20.99 | O 96% | 0.77 | 0.92 | 1.00 | 0.90 |
| 109 | 21.08 | O 92% | 0.78 | 1.17 | 1.08 | 1.01 |
| 110 | 21.29 | O 96% | 0.71 | 0.86 | 1.17 | 0.91 |
| 111 | 21.47 | O 94% | 0.75 | 0.98 | 0.96 | 0.90 |
| 112 | 21.71 | O 95% | 0.81 | 1.09 | 1.17 | 1.02 |
| 113 | 22.12 | O 96% | 1.12 | 1.40 | 0.95 | 1.16 |
| 114 | 22.17 | O 95% | 1.13 | 1.35 | 1.07 | 1.18 |
| 115 | 22.98 | O 94% | 0.90 | 1.60 | 0.78 | 1.09 |
| 116 | 23.38 | O 94% | 0.78 | 1.45 | 0.73 | 0.98 |
| 117 | 23.92 | O 94% | 0.91 | 1.31 | 0.79 | 1.00 |
| 118 | 24.26 | O 93% | 0.90 | 1.37 | 0.74 | 1.00 |
| 119 | 26.71 | O 77% | 0.09 | 0.11 | 0.70 | 0.30 |
| 120 | 27.45 | O 76% | 0.11 | 0.10 | 0.67 | 0.29 |

Over the whole mesh, with the branches numbered by frequency at each wave vector:

| Branch | Range (THz) | Mean γ | Its standard deviation | Heat capacity at 300 K (k) | Mostly |
| --- | --- | --- | --- | --- | --- |
| 1 | 0.42 to 2.48 | 1.17 | 0.85 | 0.992 | Sb 48% |
| 2 | 0.47 to 2.78 | 0.47 | 0.38 | 0.991 | Sb 48% |
| 3 | 0.84 to 2.99 | 0.78 | 0.60 | 0.987 | Sb 48% |
| 4 | 1.87 to 3.11 | 0.75 | 0.46 | 0.985 | Sb 48% |
| 5 | 2.32 to 3.18 | 0.83 | 0.41 | 0.983 | Sb 49% |
| 6 | 2.41 to 3.40 | 0.69 | 0.30 | 0.980 | Sb 48% |
| 7 | 2.75 to 3.56 | 0.66 | 0.33 | 0.978 | Sb 50% |
| 8 | 2.94 to 3.76 | 0.76 | 0.27 | 0.975 | Sb 49% |
| 9 | 3.19 to 3.93 | 0.94 | 0.36 | 0.972 | Sb 44% |
| 10 | 3.47 to 4.04 | 1.07 | 0.42 | 0.969 | Mn 36% |
| 11 | 3.73 to 4.13 | 0.95 | 0.39 | 0.967 | Mn 37% |
| 12 | 3.83 to 4.26 | 0.93 | 0.32 | 0.965 | Mn 37% |
| 13 | 4.11 to 4.43 | 0.88 | 0.33 | 0.962 | Mn 41% |
| 14 | 4.25 to 4.59 | 0.94 | 0.30 | 0.960 | Mn 44% |
| 15 | 4.39 to 4.65 | 0.90 | 0.25 | 0.957 | Mn 45% |
| 16 | 4.45 to 4.75 | 1.03 | 0.25 | 0.956 | Mn 47% |
| 17 | 4.63 to 4.86 | 0.96 | 0.23 | 0.953 | Mn 46% |
| 18 | 4.70 to 4.94 | 0.92 | 0.25 | 0.951 | Mn 46% |
| 19 | 4.83 to 5.09 | 0.85 | 0.27 | 0.949 | Mn 45% |
| 20 | 4.98 to 5.21 | 0.76 | 0.19 | 0.947 | Mn 43% |
| 21 | 5.09 to 5.31 | 0.69 | 0.25 | 0.945 | Mn 40% |
| 22 | 5.18 to 5.42 | 0.74 | 0.25 | 0.942 | Mn 40% |
| 23 | 5.31 to 5.55 | 0.75 | 0.25 | 0.940 | Mn 37% |
| 24 | 5.42 to 5.68 | 0.63 | 0.23 | 0.937 | O 36% |
| 25 | 5.50 to 5.82 | 0.66 | 0.23 | 0.935 | O 36% |
| 26 | 5.60 to 5.96 | 0.63 | 0.25 | 0.933 | O 40% |
| 27 | 5.70 to 6.03 | 0.62 | 0.20 | 0.930 | O 40% |
| 28 | 5.83 to 6.15 | 0.66 | 0.19 | 0.927 | O 41% |
| 29 | 5.95 to 6.31 | 0.80 | 0.21 | 0.924 | O 43% |
| 30 | 6.11 to 6.40 | 0.75 | 0.22 | 0.921 | O 45% |
| 31 | 6.25 to 6.57 | 0.90 | 0.21 | 0.918 | O 43% |
| 32 | 6.41 to 6.69 | 0.87 | 0.18 | 0.914 | O 47% |
| 33 | 6.53 to 6.77 | 0.72 | 0.20 | 0.911 | O 53% |
| 34 | 6.67 to 6.93 | 0.95 | 0.22 | 0.907 | O 48% |
| 35 | 6.75 to 7.05 | 1.08 | 0.25 | 0.903 | O 46% |
| 36 | 6.92 to 7.19 | 1.04 | 0.26 | 0.900 | O 46% |
| 37 | 7.07 to 7.30 | 1.08 | 0.26 | 0.897 | O 47% |
| 38 | 7.20 to 7.43 | 0.98 | 0.31 | 0.894 | O 51% |
| 39 | 7.33 to 7.62 | 0.88 | 0.18 | 0.889 | O 56% |
| 40 | 7.42 to 7.77 | 0.85 | 0.20 | 0.885 | O 60% |
| 41 | 7.55 to 8.03 | 0.82 | 0.17 | 0.880 | O 58% |
| 42 | 7.70 to 8.12 | 0.84 | 0.15 | 0.876 | O 58% |
| 43 | 7.85 to 8.27 | 0.86 | 0.16 | 0.872 | O 57% |
| 44 | 8.02 to 8.47 | 0.87 | 0.12 | 0.867 | O 52% |
| 45 | 8.20 to 8.58 | 0.80 | 0.13 | 0.863 | O 55% |
| 46 | 8.37 to 8.70 | 0.83 | 0.10 | 0.858 | O 54% |
| 47 | 8.53 to 8.83 | 0.79 | 0.14 | 0.854 | O 59% |
| 48 | 8.70 to 8.93 | 0.79 | 0.09 | 0.850 | O 61% |
| 49 | 8.82 to 9.08 | 0.80 | 0.11 | 0.845 | O 63% |
| 50 | 9.01 to 9.22 | 0.79 | 0.10 | 0.840 | O 66% |
| 51 | 9.11 to 9.38 | 0.78 | 0.09 | 0.836 | O 68% |
| 52 | 9.22 to 9.54 | 0.74 | 0.11 | 0.831 | O 66% |
| 53 | 9.46 to 9.70 | 0.76 | 0.09 | 0.826 | O 67% |
| 54 | 9.60 to 9.83 | 0.78 | 0.08 | 0.821 | O 68% |
| 55 | 9.73 to 9.97 | 0.81 | 0.12 | 0.816 | O 65% |
| 56 | 9.84 to 10.15 | 0.87 | 0.16 | 0.811 | O 65% |
| 57 | 10.03 to 10.28 | 0.87 | 0.18 | 0.807 | O 65% |
| 58 | 10.13 to 10.40 | 0.91 | 0.16 | 0.803 | O 65% |
| 59 | 10.28 to 10.49 | 0.94 | 0.15 | 0.799 | O 67% |
| 60 | 10.38 to 10.64 | 0.98 | 0.15 | 0.795 | O 66% |
| 61 | 10.54 to 10.75 | 1.10 | 0.24 | 0.790 | O 67% |
| 62 | 10.66 to 10.85 | 1.23 | 0.21 | 0.786 | O 64% |
| 63 | 10.80 to 10.96 | 1.19 | 0.21 | 0.782 | O 67% |
| 64 | 10.90 to 11.10 | 1.15 | 0.22 | 0.777 | O 69% |
| 65 | 11.04 to 11.22 | 0.98 | 0.17 | 0.773 | O 71% |
| 66 | 11.16 to 11.45 | 0.88 | 0.12 | 0.767 | O 78% |
| 67 | 11.35 to 11.60 | 0.83 | 0.11 | 0.761 | O 81% |
| 68 | 11.54 to 11.85 | 0.88 | 0.10 | 0.753 | O 80% |
| 69 | 11.61 to 12.03 | 0.82 | 0.06 | 0.747 | O 81% |
| 70 | 11.85 to 12.19 | 0.91 | 0.10 | 0.741 | O 78% |
| 71 | 12.60 to 12.98 | 0.98 | 0.12 | 0.713 | O 80% |
| 72 | 13.01 to 13.35 | 1.30 | 0.13 | 0.700 | O 76% |
| 73 | 13.09 to 13.56 | 1.38 | 0.07 | 0.694 | O 71% |
| 74 | 13.52 to 13.79 | 1.39 | 0.05 | 0.682 | O 77% |
| 75 | 13.82 to 14.25 | 1.52 | 0.10 | 0.667 | O 83% |
| 76 | 14.23 to 14.41 | 1.45 | 0.11 | 0.658 | O 86% |
| 77 | 14.36 to 14.54 | 1.48 | 0.08 | 0.652 | O 86% |
| 78 | 14.49 to 14.76 | 1.47 | 0.09 | 0.647 | O 87% |
| 79 | 14.60 to 15.00 | 1.49 | 0.08 | 0.640 | O 87% |
| 80 | 14.88 to 15.16 | 1.27 | 0.08 | 0.631 | O 90% |
| 81 | 15.09 to 15.35 | 1.25 | 0.09 | 0.624 | O 91% |
| 82 | 15.31 to 15.61 | 1.21 | 0.04 | 0.615 | O 91% |
| 83 | 15.49 to 15.72 | 1.23 | 0.06 | 0.610 | O 92% |
| 84 | 15.74 to 16.12 | 1.30 | 0.08 | 0.598 | O 93% |
| 85 | 16.04 to 16.32 | 1.20 | 0.07 | 0.588 | O 94% |
| 86 | 16.24 to 16.50 | 1.22 | 0.07 | 0.582 | O 93% |
| 87 | 16.44 to 16.77 | 1.15 | 0.03 | 0.573 | O 93% |
| 88 | 16.65 to 16.88 | 1.15 | 0.05 | 0.566 | O 92% |
| 89 | 16.80 to 17.09 | 1.12 | 0.05 | 0.559 | O 93% |
| 90 | 17.03 to 17.35 | 1.13 | 0.05 | 0.553 | O 92% |
| 91 | 17.19 to 17.61 | 1.13 | 0.05 | 0.545 | O 91% |
| 92 | 17.39 to 17.91 | 1.16 | 0.04 | 0.537 | O 91% |
| 93 | 17.62 to 18.14 | 1.11 | 0.05 | 0.530 | O 92% |
| 94 | 17.70 to 18.21 | 1.11 | 0.04 | 0.524 | O 92% |
| 95 | 17.98 to 18.37 | 1.15 | 0.04 | 0.515 | O 92% |
| 96 | 18.33 to 18.57 | 1.16 | 0.04 | 0.508 | O 93% |
| 97 | 18.44 to 18.76 | 1.16 | 0.07 | 0.501 | O 93% |
| 98 | 18.67 to 18.89 | 1.18 | 0.07 | 0.496 | O 93% |
| 99 | 18.82 to 19.12 | 1.16 | 0.06 | 0.490 | O 90% |
| 100 | 18.92 to 19.30 | 1.15 | 0.05 | 0.484 | O 90% |
| 101 | 19.13 to 19.53 | 1.12 | 0.04 | 0.478 | O 90% |
| 102 | 19.36 to 19.75 | 1.10 | 0.04 | 0.469 | O 90% |
| 103 | 19.57 to 19.95 | 1.12 | 0.05 | 0.461 | O 90% |
| 104 | 19.80 to 20.25 | 1.07 | 0.04 | 0.453 | O 91% |
| 105 | 20.05 to 20.47 | 1.05 | 0.03 | 0.446 | O 91% |
| 106 | 20.30 to 20.72 | 1.03 | 0.04 | 0.436 | O 91% |
| 107 | 20.70 to 20.92 | 0.94 | 0.03 | 0.428 | O 94% |
| 108 | 20.94 to 21.15 | 0.96 | 0.02 | 0.420 | O 95% |
| 109 | 21.04 to 21.30 | 0.97 | 0.03 | 0.415 | O 95% |
| 110 | 21.25 to 21.54 | 0.96 | 0.03 | 0.409 | O 96% |
| 111 | 21.41 to 21.69 | 0.92 | 0.01 | 0.403 | O 96% |
| 112 | 21.65 to 22.13 | 1.00 | 0.02 | 0.392 | O 96% |
| 113 | 22.13 to 22.43 | 1.13 | 0.02 | 0.380 | O 94% |
| 114 | 22.17 to 23.14 | 1.09 | 0.04 | 0.369 | O 96% |
| 115 | 22.97 to 23.26 | 1.08 | 0.02 | 0.356 | O 95% |
| 116 | 23.29 to 23.68 | 1.00 | 0.04 | 0.346 | O 95% |
| 117 | 23.71 to 24.02 | 0.96 | 0.03 | 0.336 | O 94% |
| 118 | 24.09 to 24.26 | 1.03 | 0.01 | 0.327 | O 94% |
| 119 | 26.73 to 27.10 | 0.31 | 0.00 | 0.256 | O 77% |
| 120 | 27.33 to 27.52 | 0.29 | 0.00 | 0.245 | O 77% |

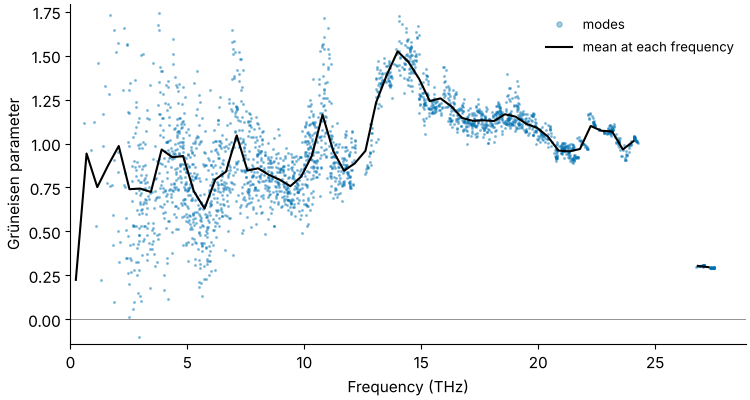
The volume Grüneisen parameters of 2,500 modes of S65 picked at random from the mesh, of which 16 lie outside the plot. A positive one softens as the crystal swells. Modes with a negative one hold 0.2% of the heat capacity at 300 K.

#### Expansion to first order

Warming at a fixed cell builds up a thermal pressure, positive in compression, whose slope with temperature is Σ c·γᵢ/V over the modes, where c is a mode's heat capacity. Letting the cell yield turns that into α = S·Σ c·γ/V. At 300 K, Cv = 2.1916 k per atom and V = 11.921 Å³ per atom, so Cv/V = 2.5382 MPa/K.

| Direction | γ, weighted by heat capacity | Thermal pressure's slope (MPa/K) | α (10⁻⁶/K) |
| --- | --- | --- | --- |
| xx | 1.008 | 2.558 | 10.84 |
| yy | 0.895 | 2.271 | 2.47 |
| zz | 0.935 | 2.374 | 4.10 |
| yz | −0.014 | −0.035 | 0.03 |
| xz | 0.089 | 0.226 | 3.31 |
| xy | −0.003 | −0.007 | 3.04 |

The first three add up to a volume coefficient of 17.4×10⁻⁶/K, and the shears are engineering strains. The tensor's principal values are 2.2, 3.8, 11.5×10⁻⁶/K. Zero-point motion alone swells the static cell by 0.68% in volume. The heat capacity at constant pressure adds T·V·α·C·α, which is 0.0113 k per atom at 300 K.

| T (K) | γ = αBV/Cv | α along a (10⁻⁶/K) | along b | along c | α volume | Volume over the static one (%) | Cp (J/(K mol of atoms)) |
| --- | --- | --- | --- | --- | --- | --- | --- |
| 30 | 0.960 | 0.63 | −0.14 | 0.11 | 0.59 | 0.683 | 0.622 |
| 40 | 0.954 | 1.24 | −0.26 | 0.28 | 1.23 | 0.684 | 1.293 |
| 50 | 0.946 | 1.91 | −0.36 | 0.50 | 1.99 | 0.686 | 2.117 |
| 75 | 0.931 | 3.60 | −0.47 | 1.09 | 4.11 | 0.693 | 4.436 |
| 100 | 0.929 | 5.12 | −0.36 | 1.58 | 6.22 | 0.706 | 6.736 |
| 125 | 0.934 | 6.41 | −0.08 | 1.99 | 8.22 | 0.724 | 8.861 |
| 150 | 0.940 | 7.46 | 0.31 | 2.36 | 10.07 | 0.747 | 10.781 |
| 200 | 0.951 | 9.00 | 1.18 | 3.03 | 13.22 | 0.806 | 14.005 |
| 250 | 0.957 | 10.03 | 1.96 | 3.59 | 15.62 | 0.878 | 16.470 |
| 300 | 0.960 | 10.72 | 2.59 | 4.04 | 17.41 | 0.961 | 18.317 |
| 350 | 0.961 | 11.20 | 3.06 | 4.38 | 18.73 | 1.051 | 19.697 |
| 400 | 0.962 | 11.54 | 3.43 | 4.63 | 19.71 | 1.148 | 20.740 |
| 450 | 0.963 | 11.79 | 3.71 | 4.83 | 20.45 | 1.248 | 21.539 |
| 500 | 0.963 | 11.98 | 3.92 | 4.99 | 21.02 | 1.352 | 22.162 |
| 600 | 0.963 | 12.24 | 4.22 | 5.21 | 21.81 | 1.566 | 23.057 |
| 700 | 0.963 | 12.41 | 4.42 | 5.35 | 22.32 | 1.787 | 23.657 |
| 800 | 0.963 | 12.52 | 4.56 | 5.45 | 22.67 | 2.012 | 24.085 |
| 900 | 0.963 | 12.60 | 4.65 | 5.52 | 22.91 | 2.240 | 24.405 |
| 1000 | 0.963 | 12.65 | 4.72 | 5.57 | 23.09 | 2.470 | 24.655 |

Under 30 K the mesh is too coarse for the few modes that count.

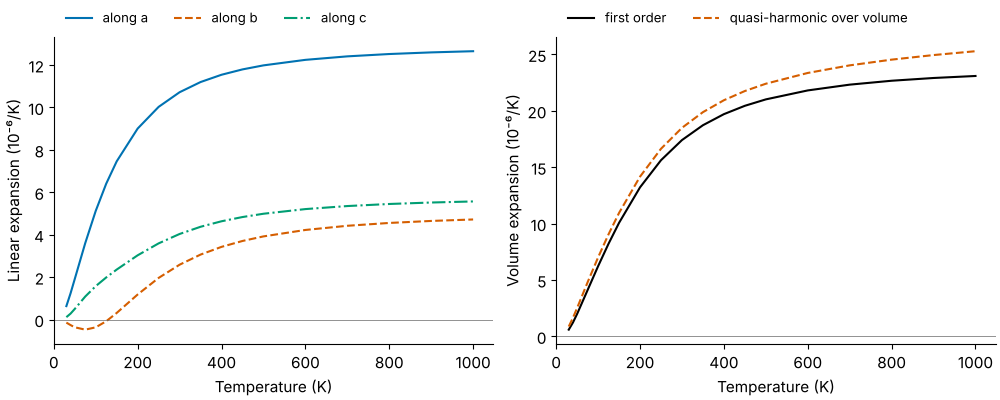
The coefficients of thermal expansion of S65, along the conventional cell's axes to first order (left) and of its volume (right). The quasi-harmonic curve ends where its least free energy leaves the volumes in the fit, or at 1,000 K.

#### The quasi-harmonic approximation over volume

At each of these volumes the cell's shape and the atoms were relaxed in the static potential, and the phonons were calculated again. Energies are in meV per atom, the static one being measured from the static minimum.

| Change (%) | Volume (Å³/atom) | Static energy | Static pressure (GPa) | Lowest mode (THz) | Mean (THz) | Phonons' free energy at 0 K | 300 K | 600 K | 900 K | In the fit |
| --- | --- | --- | --- | --- | --- | --- | --- | --- | --- | --- |
| −3.5 | 11.504 | 6.79 | 5.371 | 0.42 | 12.276 | 76.15 | 53.61 | −22.48 | −134.60 | no |
| −2.0 | 11.683 | 2.16 | 2.952 | 0.42 | 12.099 | 75.06 | 52.16 | −24.79 | −137.88 | yes |
| −1.0 | 11.802 | 0.53 | 1.437 | 0.42 | 11.983 | 74.34 | 51.17 | −26.38 | −140.14 | yes |
| 0.0 | 11.921 | 0.00 | 0.000 | 0.42 | 11.868 | 73.62 | 50.18 | −27.99 | −142.45 | yes |
| 1.0 | 12.041 | 0.51 | −1.362 | 0.42 | 11.754 | 72.92 | 49.17 | −29.64 | −144.81 | yes |
| 2.0 | 12.160 | 2.01 | −2.649 | 0.41 | 11.642 | 72.22 | 48.16 | −31.32 | −147.21 | yes |
| 3.5 | 12.339 | 5.98 | −4.439 | 0.41 | 11.477 | 71.20 | 46.61 | −33.90 | −150.93 | yes |
| 5.0 | 12.517 | 11.85 | −6.047 | 0.41 | 11.327 | 70.27 | 45.15 | −36.37 | −154.50 | yes |
| 7.0 | 12.756 | 22.24 | −7.856 | 0.41 | 11.163 | 69.25 | 43.47 | −39.25 | −158.67 | yes |
| 9.5 | 13.054 | 38.65 | −9.601 | 0.40 | 10.977 | 68.10 | 41.55 | −42.59 | −163.53 | yes |

Modes that are imaginary or under 0.1 THz are left out of the sums, and take their entropy with them. So the fit uses the longest run of volumes round the static one in which a real lowest mode keeps a third of its frequency, the share that is left out changes by under 0.05%, the cell relaxed, and the results lie on smooth curves.

The static energy is fitted by a third-order Birch–Murnaghan curve, which gives the calculated pressures within 0.20 GPa, and the phonons' free energy by a parabola, which misses it at 300 K by at most 0.111 meV per atom. Their sum F is least at the equilibrium volume. There B = V·∂²F/∂V², α = (∂s/∂V)/B with s the entropy, and Cp = Cv + T·V·B·α².

| T (K) | Volume (Å³/atom) | B (GPa) | α volume (10⁻⁶/K) | The same to first order | Cp (J/(K mol of atoms)) |
| --- | --- | --- | --- | --- | --- |
| 0 | 12.0013 | 141.3 | 0.0 | 0.0 | 0.000 |
| 50 | 12.0020 | 141.2 | 2.5 | 2.0 | 2.153 |
| 75 | 12.0031 | 141.0 | 4.8 | 4.1 | 4.488 |
| 100 | 12.0048 | 140.8 | 7.0 | 6.2 | 6.803 |
| 125 | 12.0072 | 140.6 | 9.1 | 8.2 | 8.939 |
| 150 | 12.0103 | 140.3 | 11.0 | 10.1 | 10.869 |
| 200 | 12.0178 | 139.7 | 14.2 | 13.2 | 14.105 |
| 250 | 12.0271 | 139.0 | 16.6 | 15.6 | 16.574 |
| 300 | 12.0377 | 138.3 | 18.5 | 17.4 | 18.419 |
| 350 | 12.0493 | 137.5 | 19.9 | 18.7 | 19.797 |
| 400 | 12.0617 | 136.8 | 20.9 | 19.7 | 20.836 |
| 450 | 12.0744 | 136.1 | 21.8 | 20.4 | 21.632 |
| 500 | 12.0877 | 135.4 | 22.4 | 21.0 | 22.253 |
| 600 | 12.1155 | 133.9 | 23.4 | 21.8 | 23.144 |
| 700 | 12.1443 | 132.4 | 24.0 | 22.3 | 23.743 |
| 800 | 12.1737 | 131.0 | 24.5 | 22.7 | 24.171 |
| 900 | 12.2039 | 129.6 | 24.9 | 22.9 | 24.494 |
| 1000 | 12.2348 | 128.1 | 25.3 | 23.1 | 24.747 |

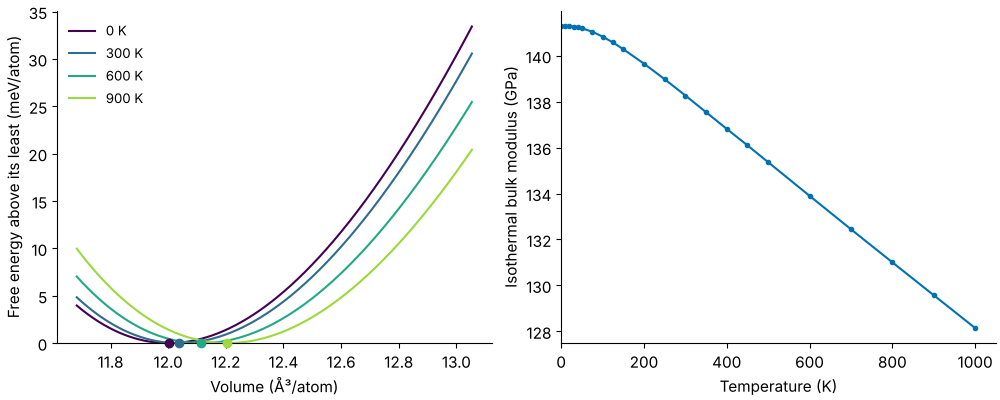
The fitted quasi-harmonic free energy of S65 against volume, each curve measured from its own lowest value, with a dot on each minimum that lies inside the range (left). The bulk modulus is the curvature at the minimum (right).

#### Error bars

The first-order calculation was repeated with a supercell of 1600 atoms, a mesh of 10×4×4 and strains of ±1.0%. Its lowest mode is 0.60 THz. At 300 K the two runs give the following.

| Run | α along a (10⁻⁶/K) | along b | along c | α volume | γ = αBV/Cv | Static B (GPa) | Cp (J/(K mol of atoms)) | Entropy (J/(K mol of atoms)) |
| --- | --- | --- | --- | --- | --- | --- | --- | --- |
| Main | 10.72 | 2.59 | 4.04 | 17.41 | 0.96 | 139.95 | 18.32 | 17.36 |
| Repeated | 10.76 | 2.55 | 4.02 | 17.40 | 0.96 | 139.95 | 18.32 | 17.36 |

The fit over volume was repeated without an outer volume.

| Fit | B (GPa) | α volume (10⁻⁶/K) |
| --- | --- | --- |
| All volumes | 138.27 | 18.49 |
| Without the smallest | 140.28 | 18.75 |
| Without the largest | 135.99 | 18.57 |

| Value | Source | Arithmetic | Change |
| --- | --- | --- | --- |
| Volume expansion, first order (10⁻⁶/K) | supercell, mesh and strain | 17.40 − 17.41 | −0.01 |
| Volume expansion, first order (10⁻⁶/K) | the two theories | 18.49 − 17.41 | 1.08 |
| Volume expansion, quasi-harmonic over volume (10⁻⁶/K) | the two theories | 17.41 − 18.49 | −1.08 |
| Volume expansion, quasi-harmonic over volume (10⁻⁶/K) | the fit's range | 18.75 − 18.49 | 0.26 |
| Grüneisen parameter, αBV/Cv | supercell, mesh and strain | 0.96 − 0.96 | 0.00 |
| Grüneisen parameter, αBV/Cv | the two theories | 1.08 × 0.0551, which is BV/Cv in 10⁶ K | 0.06 |
| Cp (J/(K mol of atoms)) | supercell, mesh and strain | 18.32 − 18.32 | 0.00 |
| Cp (J/(K mol of atoms)) | the expansion's bar | 2 × 1.08/17.41 × 0.09, which is Cp − Cv | 0.01 |
| Vibrational entropy (J/(K mol of atoms)) | supercell, mesh and strain | 17.36 − 17.36 | 0.00 |
| Static bulk modulus (GPa) | supercell, mesh and strain | 139.95 − 139.95 | 0.00 |
| Bulk modulus, quasi-harmonic over volume (GPa) | the fit's range | 135.99 − 138.27 | −2.28 |

A value's bar is the root of the sum of the squares of its changes, and at least one in the last place that is printed.

### The polymorph's values

| At 300 K | Value | Error bar | The bar covers |
| --- | --- | --- | --- |
| Volume expansion, first order (10⁻⁶/K) | 17.4 | ±1.1 | supercell, mesh and strain; the two theories |
| Volume expansion, quasi-harmonic over volume (10⁻⁶/K) | 18.5 | ±1.1 | the two theories; the fit's range |
| Grüneisen parameter, αBV/Cv | 0.96 | ±0.06 | supercell, mesh and strain; the two theories |
| Cp (J/(K mol of atoms)) | 18.32 | ±0.01 | supercell, mesh and strain; the expansion's bar |
| Vibrational entropy (J/(K mol of atoms)) | 17.36 | ±0.01 | supercell, mesh and strain |
| Static bulk modulus (GPa) | 139.9 | ±0.1 | supercell, mesh and strain |
| Bulk modulus, quasi-harmonic over volume (GPa) | 138.3 | ±2.3 | the fit's range |
| Cp (J/(g K)) | 0.464 | ±0.001 | supercell, mesh and strain; the expansion's bar |
| Debye temperature of the hot limit, from the mean square frequency (K) | 836 | not calculated | nothing |

The linear expansion of S65 at 300 K, to first order and in 10⁻⁶/K, is:

| Run | Along a | Along b | Along c | Least principal value | Middle | Greatest |
| --- | --- | --- | --- | --- | --- | --- |
| Main | 10.7 | 2.6 | 4.0 | 2.2 | 3.8 | 11.5 |
| Repeated with other settings | 10.8 | 2.5 | 4.0 | 2.1 | 3.8 | 11.5 |

No bar covers anharmonicity beyond the quasi-harmonic level or the functional's error. The potential has no spins, so magnetic order, its heat capacity and its coupling to the lattice are left out. No separate long-range electric term is added to the phonons, so the splitting of longitudinal from transverse optical modes is missing at Γ and rough near it. Values above room temperature assume that the phase survives.

## Thermal conductivity of the lattice of polymorph S65

The phonons here are calculated in the learned interatomic potential that was used for the structure search.

Phonons carry heat in two ways. Each mode travels as a particle until it is scattered, which gives κ = Σ c·v·v·τ/V from its heat capacity c, group velocity v and lifetime τ. Where branches lie closer together than their widths, heat also passes between them like a wave. That second part, the coherence, comes from the terms of the Green–Kubo formula that join two different branches at one wave vector, each weighted by a Lorentzian of their difference in frequency with the sum of their widths. It is negligible in simple crystals, but its share grows with temperature, and it can dominate in large or soft cells. Both need the modes' widths, and so the cubic part of the energy.

### Polymorph S65

The structure (40 atoms in the primitive cell) is at rest in the potential, and its harmonic constants come from a supercell of 3440 atoms.

#### How anharmonic it is

Six supercells were drawn at each temperature from the harmonic phonons' own distribution of displacements, with zero-point motion and without modes under 0.3 THz. The measure is the rms of the force that the harmonic constants miss, over the rms of the whole force. The test's supercell is smaller than the phonons', and has harmonic constants of its own. Perturbation theory is taken here to be rough where that passes 0.4.

| T (K) | All atoms | O | V | Mn | Sb |
| --- | --- | --- | --- | --- | --- |
| 100 | 0.171 | 0.161 | 0.161 | 0.204 | 0.187 |
| 300 | 0.205 | 0.195 | 0.199 | 0.253 | 0.211 |
| 600 | 0.260 | 0.257 | 0.230 | 0.323 | 0.244 |

#### Third-order force constants

Each atom of the primitive cell was moved by ±0.03 Å along each axis, together with each atom within 4.82 Å of it, in a supercell of 160 atoms. That took 55,656 supercells. From the force F on a third atom, Φ = −[F(+,+) − F(+,−) − F(−,+) + F(−,−)]/(4h²), where h is the step. The constants were kept for the 28,858 ordered sets of three atoms, the first in the primitive cell, that all lie within that range of one another. They should not depend on the order of the three, and averaging over the orders changed them by 0.33%. They should also sum to zero over any one atom, since moving the whole crystal costs nothing. The cut-off breaks that rule slightly, and restoring it changed them by 1.46%.

#### Widths

A mode decays into two others, or merges with one, at a rate given by the golden rule, and its width is that rate over 2π. The sum runs over a mesh of 128 wave vectors, of which 68 are distinct, with tetrahedra for the conservation of energy. Natural isotopes add a width that doesn't depend on temperature. Widths here are full widths in THz, and a lifetime is τ = 1/(2π × width). These are the optical modes at Γ. The rule fails for a mode that is wider than its frequency, and overstates the isotopes' width in a flat branch. No separate long-range electric term is added to the phonons, so the splitting of longitudinal from transverse optical modes is missing at Γ and rough near it.

| Mode | THz | Width at 100 K | 300 K | 600 K | From isotopes | Lifetime at 300 K (ps) |
| --- | --- | --- | --- | --- | --- | --- |
| 4 | 2.40 | 0.0198 | 0.0866 | 0.1826 | 0.0000 | 1.84 |
| 5 | 2.76 | 0.0062 | 0.0339 | 0.0757 | 0.0001 | 4.69 |
| 6 | 2.95 | 0.0115 | 0.0556 | 0.1204 | 0.0001 | 2.86 |
| 7 | 3.09 | 0.0077 | 0.0431 | 0.0970 | 0.0001 | 3.68 |
| 8 | 3.16 | 0.0101 | 0.0530 | 0.1165 | 0.0001 | 3.00 |
| 9 | 3.56 | 0.0093 | 0.0458 | 0.1003 | 0.0001 | 3.47 |
| 10 | 3.60 | 0.0110 | 0.0546 | 0.1178 | 0.0001 | 2.91 |
| 11 | 3.85 | 0.0154 | 0.0780 | 0.1689 | 0.0000 | 2.04 |
| 12 | 4.08 | 0.0072 | 0.0385 | 0.0852 | 0.0001 | 4.13 |
| 13 | 4.09 | 0.0131 | 0.0650 | 0.1416 | 0.0001 | 2.45 |
| 14 | 4.34 | 0.0090 | 0.0498 | 0.1102 | 0.0001 | 3.19 |
| 15 | 4.50 | 0.0113 | 0.0604 | 0.1323 | 0.0001 | 2.63 |
| 16 | 4.56 | 0.0209 | 0.0902 | 0.1918 | 0.0001 | 1.76 |
| 17 | 4.68 | 0.0090 | 0.0481 | 0.1070 | 0.0001 | 3.30 |
| 18 | 4.75 | 0.0097 | 0.0512 | 0.1119 | 0.0001 | 3.10 |
| 19 | 5.00 | 0.0115 | 0.0599 | 0.1333 | 0.0001 | 2.65 |
| 20 | 5.16 | 0.0191 | 0.0856 | 0.1832 | 0.0001 | 1.86 |
| 21 | 5.30 | 0.0241 | 0.0977 | 0.2072 | 0.0002 | 1.63 |
| 22 | 5.37 | 0.0159 | 0.0661 | 0.1423 | 0.0001 | 2.40 |
| 23 | 5.44 | 0.0110 | 0.0540 | 0.1208 | 0.0003 | 2.93 |
| 24 | 5.58 | 0.0077 | 0.0409 | 0.0924 | 0.0003 | 3.86 |
| 25 | 5.67 | 0.0189 | 0.0818 | 0.1754 | 0.0002 | 1.94 |
| 26 | 5.92 | 0.0165 | 0.0752 | 0.1637 | 0.0002 | 2.11 |
| 27 | 6.05 | 0.0163 | 0.0743 | 0.1623 | 0.0001 | 2.14 |
| 28 | 6.13 | 0.0131 | 0.0627 | 0.1371 | 0.0002 | 2.53 |
| 29 | 6.27 | 0.0140 | 0.0672 | 0.1480 | 0.0002 | 2.36 |
| 30 | 6.43 | 0.0182 | 0.0775 | 0.1672 | 0.0002 | 2.05 |
| 31 | 6.50 | 0.0206 | 0.0815 | 0.1735 | 0.0003 | 1.95 |
| 32 | 6.63 | 0.0150 | 0.0687 | 0.1518 | 0.0003 | 2.31 |
| 33 | 6.68 | 0.0316 | 0.1194 | 0.2531 | 0.0003 | 1.33 |
| 34 | 6.77 | 0.0207 | 0.0859 | 0.1870 | 0.0002 | 1.85 |
| 35 | 6.98 | 0.0466 | 0.1567 | 0.3263 | 0.0005 | 1.01 |
| 36 | 7.05 | 0.0230 | 0.0923 | 0.1992 | 0.0006 | 1.71 |
| 37 | 7.20 | 0.0425 | 0.1545 | 0.3270 | 0.0004 | 1.03 |
| 38 | 7.33 | 0.0379 | 0.1375 | 0.2928 | 0.0003 | 1.15 |
| 39 | 7.54 | 0.0295 | 0.1116 | 0.2382 | 0.0003 | 1.42 |
| 40 | 7.62 | 0.0306 | 0.1130 | 0.2409 | 0.0004 | 1.40 |
| 41 | 7.78 | 0.0284 | 0.1079 | 0.2313 | 0.0002 | 1.47 |
| 42 | 7.85 | 0.0216 | 0.0836 | 0.1808 | 0.0002 | 1.90 |
| 43 | 8.03 | 0.0457 | 0.1521 | 0.3183 | 0.0004 | 1.04 |
| 44 | 8.24 | 0.0421 | 0.1522 | 0.3258 | 0.0002 | 1.04 |
| 45 | 8.34 | 0.0459 | 0.1530 | 0.3204 | 0.0005 | 1.04 |
| 46 | 8.54 | 0.0306 | 0.1080 | 0.2304 | 0.0005 | 1.47 |
| 47 | 8.62 | 0.0244 | 0.0882 | 0.1883 | 0.0006 | 1.79 |
| 48 | 8.73 | 0.0357 | 0.1224 | 0.2596 | 0.0003 | 1.30 |
| 49 | 9.01 | 0.0377 | 0.1235 | 0.2588 | 0.0004 | 1.28 |
| 50 | 9.12 | 0.0507 | 0.1575 | 0.3289 | 0.0013 | 1.00 |
| 51 | 9.36 | 0.0391 | 0.1263 | 0.2652 | 0.0002 | 1.26 |
| 52 | 9.39 | 0.0398 | 0.1329 | 0.2821 | 0.0003 | 1.19 |
| 53 | 9.51 | 0.0429 | 0.1346 | 0.2815 | 0.0003 | 1.18 |
| 54 | 9.69 | 0.0441 | 0.1418 | 0.2981 | 0.0007 | 1.12 |
| 55 | 9.72 | 0.0310 | 0.1042 | 0.2209 | 0.0007 | 1.52 |
| 56 | 9.85 | 0.0349 | 0.1198 | 0.2584 | 0.0009 | 1.32 |
| 57 | 10.11 | 0.0361 | 0.1251 | 0.2648 | 0.0011 | 1.26 |
| 58 | 10.12 | 0.0387 | 0.1280 | 0.2705 | 0.0016 | 1.23 |
| 59 | 10.30 | 0.0389 | 0.1256 | 0.2664 | 0.0006 | 1.26 |
| 60 | 10.42 | 0.0483 | 0.1546 | 0.3255 | 0.0005 | 1.03 |
| 61 | 10.58 | 0.0488 | 0.1542 | 0.3227 | 0.0001 | 1.03 |
| 62 | 10.78 | 0.0735 | 0.2062 | 0.4193 | 0.0021 | 0.764 |
| 63 | 10.87 | 0.0464 | 0.1476 | 0.3085 | 0.0017 | 1.07 |
| 64 | 10.91 | 0.0672 | 0.1890 | 0.3846 | 0.0009 | 0.838 |
| 65 | 11.14 | 0.0595 | 0.1715 | 0.3515 | 0.0024 | 0.915 |
| 66 | 11.31 | 0.0468 | 0.1349 | 0.2783 | 0.0016 | 1.17 |
| 67 | 11.45 | 0.0482 | 0.1393 | 0.2878 | 0.0023 | 1.12 |
| 68 | 11.66 | 0.0664 | 0.1759 | 0.3559 | 0.0014 | 0.898 |
| 69 | 11.72 | 0.0542 | 0.1607 | 0.3340 | 0.0012 | 0.983 |
| 70 | 12.12 | 0.0451 | 0.1245 | 0.2547 | 0.0006 | 1.27 |
| 71 | 12.69 | 0.1463 | 0.4164 | 0.8509 | 0.0008 | 0.382 |
| 72 | 13.22 | 0.1078 | 0.2828 | 0.5811 | 0.0021 | 0.559 |
| 73 | 13.43 | 0.1162 | 0.3158 | 0.6495 | 0.0010 | 0.502 |
| 74 | 13.58 | 0.1300 | 0.3451 | 0.7100 | 0.0015 | 0.459 |
| 75 | 13.81 | 0.1481 | 0.3727 | 0.7640 | 0.0000 | 0.427 |
| 76 | 14.25 | 0.1144 | 0.2838 | 0.5731 | 0.0007 | 0.559 |
| 77 | 14.45 | 0.1360 | 0.3201 | 0.6330 | 0.0119 | 0.479 |
| 78 | 14.61 | 0.1124 | 0.2636 | 0.5222 | 0.0054 | 0.592 |
| 79 | 14.77 | 0.1131 | 0.2778 | 0.5571 | 0.0065 | 0.560 |
| 80 | 15.07 | 0.1469 | 0.3482 | 0.6933 | 0.0076 | 0.447 |
| 81 | 15.09 | 0.1311 | 0.3105 | 0.6164 | 0.0049 | 0.505 |
| 82 | 15.59 | 0.1109 | 0.2583 | 0.5120 | 0.0072 | 0.599 |
| 83 | 15.67 | 0.1095 | 0.2638 | 0.5248 | 0.0023 | 0.598 |
| 84 | 15.88 | 0.1251 | 0.3027 | 0.6029 | 0.0005 | 0.525 |
| 85 | 16.28 | 0.0975 | 0.2330 | 0.4632 | 0.0031 | 0.674 |
| 86 | 16.48 | 0.1037 | 0.2412 | 0.4751 | 0.0008 | 0.658 |
| 87 | 16.56 | 0.0954 | 0.2245 | 0.4457 | 0.0029 | 0.700 |
| 88 | 16.62 | 0.1020 | 0.2400 | 0.4740 | 0.0026 | 0.656 |
| 89 | 16.78 | 0.0953 | 0.2215 | 0.4367 | 0.0069 | 0.697 |
| 90 | 17.02 | 0.0760 | 0.1863 | 0.3727 | 0.0035 | 0.838 |
| 91 | 17.46 | 0.0894 | 0.2032 | 0.3986 | 0.0025 | 0.774 |
| 92 | 17.58 | 0.1102 | 0.2287 | 0.4375 | 0.0015 | 0.691 |
| 93 | 17.94 | 0.1282 | 0.2680 | 0.5143 | 0.0022 | 0.589 |
| 94 | 18.11 | 0.1240 | 0.2524 | 0.4804 | 0.0029 | 0.623 |
| 95 | 18.32 | 0.1293 | 0.2501 | 0.4696 | 0.0019 | 0.632 |
| 96 | 18.44 | 0.1102 | 0.2243 | 0.4277 | 0.0046 | 0.695 |
| 97 | 18.65 | 0.0813 | 0.1648 | 0.3139 | 0.0138 | 0.891 |
| 98 | 18.71 | 0.0980 | 0.1942 | 0.3673 | 0.0024 | 0.809 |
| 99 | 18.94 | 0.1178 | 0.2263 | 0.4228 | 0.0042 | 0.690 |
| 100 | 19.03 | 0.0954 | 0.1848 | 0.3471 | 0.0039 | 0.843 |
| 101 | 19.30 | 0.1144 | 0.2227 | 0.4187 | 0.0033 | 0.704 |
| 102 | 19.49 | 0.1592 | 0.2909 | 0.5361 | 0.0050 | 0.538 |
| 103 | 19.57 | 0.1185 | 0.2244 | 0.4171 | 0.0026 | 0.701 |
| 104 | 20.09 | 0.1179 | 0.2132 | 0.3916 | 0.0046 | 0.731 |
| 105 | 20.38 | 0.1255 | 0.2217 | 0.4041 | 0.0030 | 0.708 |
| 106 | 20.58 | 0.1054 | 0.1845 | 0.3350 | 0.0050 | 0.840 |
| 107 | 20.93 | 0.1455 | 0.2530 | 0.4574 | 0.0000 | 0.629 |
| 108 | 20.99 | 0.1473 | 0.2584 | 0.4686 | 0.0051 | 0.604 |
| 109 | 21.08 | 0.1489 | 0.2579 | 0.4657 | 0.0182 | 0.576 |
| 110 | 21.29 | 0.1717 | 0.2899 | 0.5199 | 0.0067 | 0.537 |
| 111 | 21.47 | 0.1384 | 0.2330 | 0.4174 | 0.0099 | 0.655 |
| 112 | 21.71 | 0.1449 | 0.2391 | 0.4260 | 0.0155 | 0.625 |
| 113 | 22.12 | 0.1741 | 0.2846 | 0.5052 | 0.0037 | 0.552 |
| 114 | 22.17 | 0.1536 | 0.2504 | 0.4444 | 0.0078 | 0.616 |
| 115 | 22.98 | 0.1447 | 0.2272 | 0.3991 | 0.0031 | 0.691 |
| 116 | 23.38 | 0.1626 | 0.2519 | 0.4398 | 0.0061 | 0.617 |
| 117 | 23.92 | 0.1797 | 0.2765 | 0.4804 | 0.0120 | 0.552 |
| 118 | 24.26 | 0.1961 | 0.2989 | 0.5173 | 0.0000 | 0.533 |
| 119 | 26.71 | 0.1933 | 0.2531 | 0.4137 | 0.0001 | 0.629 |
| 120 | 27.45 | 0.1044 | 0.1382 | 0.2259 | 0.0917 | 0.692 |

Over the whole mesh at 300 K, with the branches numbered by frequency and the means weighted by heat capacity:

| Branch | Mean THz | Heat capacity (kJ/(m³ K)) | Mean speed (km/s) | Mean width (THz) | Particle conductivity (mW/(m K)) |
| --- | --- | --- | --- | --- | --- |
| 1 | 1.86 | 28.5 | 1.769 | 0.0418 | 518.9 |
| 2 | 2.05 | 28.5 | 1.985 | 0.0242 | 798.4 |
| 3 | 2.42 | 28.4 | 1.690 | 0.0347 | 514.4 |
| 4 | 2.62 | 28.5 | 1.300 | 0.0406 | 116.2 |
| 5 | 2.85 | 28.5 | 1.186 | 0.0445 | 80.6 |
| 6 | 3.04 | 28.4 | 1.049 | 0.0401 | 62.9 |
| 7 | 3.25 | 28.3 | 0.969 | 0.0377 | 56.0 |
| 8 | 3.42 | 28.2 | 1.044 | 0.0410 | 66.5 |
| 9 | 3.64 | 28.1 | 0.914 | 0.0505 | 46.1 |
| 10 | 3.82 | 28.1 | 0.698 | 0.0613 | 20.3 |
| 11 | 3.95 | 28.0 | 0.585 | 0.0561 | 12.1 |
| 12 | 4.10 | 27.9 | 0.700 | 0.0574 | 18.1 |
| 13 | 4.26 | 27.9 | 0.576 | 0.0569 | 12.0 |
| 14 | 4.39 | 27.8 | 0.554 | 0.0610 | 9.8 |
| 15 | 4.53 | 27.7 | 0.475 | 0.0633 | 7.2 |
| 16 | 4.62 | 27.7 | 0.502 | 0.0677 | 7.4 |
| 17 | 4.74 | 27.6 | 0.537 | 0.0675 | 8.3 |
| 18 | 4.84 | 27.5 | 0.447 | 0.0646 | 6.0 |
| 19 | 4.96 | 27.5 | 0.456 | 0.0658 | 5.9 |
| 20 | 5.08 | 27.4 | 0.469 | 0.0626 | 6.4 |
| 21 | 5.19 | 27.3 | 0.466 | 0.0638 | 6.9 |
| 22 | 5.29 | 27.3 | 0.439 | 0.0681 | 5.5 |
| 23 | 5.41 | 27.2 | 0.405 | 0.0716 | 4.9 |
| 24 | 5.52 | 27.1 | 0.402 | 0.0675 | 4.4 |
| 25 | 5.63 | 27.1 | 0.471 | 0.0697 | 5.8 |
| 26 | 5.74 | 27.0 | 0.522 | 0.0676 | 7.8 |
| 27 | 5.86 | 26.9 | 0.477 | 0.0674 | 6.5 |
| 28 | 5.97 | 26.8 | 0.457 | 0.0660 | 5.6 |
| 29 | 6.12 | 26.7 | 0.477 | 0.0804 | 5.4 |
| 30 | 6.24 | 26.7 | 0.443 | 0.0793 | 4.4 |
| 31 | 6.38 | 26.6 | 0.509 | 0.0882 | 6.1 |
| 32 | 6.52 | 26.5 | 0.403 | 0.0926 | 3.4 |
| 33 | 6.65 | 26.4 | 0.468 | 0.0853 | 4.6 |
| 34 | 6.80 | 26.3 | 0.452 | 0.1019 | 3.7 |
| 35 | 6.94 | 26.2 | 0.489 | 0.1138 | 4.4 |
| 36 | 7.05 | 26.1 | 0.458 | 0.1095 | 3.7 |
| 37 | 7.18 | 26.0 | 0.397 | 0.1161 | 2.5 |
| 38 | 7.30 | 25.9 | 0.448 | 0.1141 | 3.0 |
| 39 | 7.47 | 25.7 | 0.435 | 0.1073 | 3.0 |
| 40 | 7.61 | 25.6 | 0.529 | 0.1222 | 4.3 |
| 41 | 7.80 | 25.5 | 0.517 | 0.1280 | 3.8 |
| 42 | 7.93 | 25.4 | 0.539 | 0.1185 | 4.5 |
| 43 | 8.08 | 25.2 | 0.481 | 0.1222 | 3.4 |
| 44 | 8.24 | 25.1 | 0.483 | 0.1192 | 3.8 |
| 45 | 8.37 | 25.0 | 0.452 | 0.1110 | 3.1 |
| 46 | 8.52 | 24.9 | 0.491 | 0.1223 | 3.4 |
| 47 | 8.67 | 24.7 | 0.466 | 0.1202 | 2.9 |
| 48 | 8.81 | 24.6 | 0.438 | 0.1187 | 2.7 |
| 49 | 8.96 | 24.5 | 0.424 | 0.1162 | 2.5 |
| 50 | 9.11 | 24.3 | 0.380 | 0.1220 | 1.9 |
| 51 | 9.25 | 24.2 | 0.429 | 0.1243 | 2.4 |
| 52 | 9.42 | 24.0 | 0.411 | 0.1305 | 2.2 |
| 53 | 9.57 | 23.9 | 0.390 | 0.1481 | 1.6 |
| 54 | 9.71 | 23.8 | 0.413 | 0.1430 | 1.9 |
| 55 | 9.86 | 23.6 | 0.405 | 0.1419 | 1.8 |
| 56 | 10.01 | 23.5 | 0.367 | 0.1465 | 1.5 |
| 57 | 10.14 | 23.4 | 0.375 | 0.1614 | 1.4 |
| 58 | 10.26 | 23.2 | 0.407 | 0.1619 | 1.6 |
| 59 | 10.38 | 23.1 | 0.338 | 0.1560 | 1.2 |
| 60 | 10.50 | 23.0 | 0.402 | 0.1633 | 1.5 |
| 61 | 10.65 | 22.9 | 0.392 | 0.1747 | 1.3 |
| 62 | 10.77 | 22.7 | 0.324 | 0.1760 | 0.9 |
| 63 | 10.87 | 22.6 | 0.347 | 0.1719 | 1.1 |
| 64 | 11.01 | 22.5 | 0.373 | 0.1741 | 1.2 |
| 65 | 11.13 | 22.4 | 0.294 | 0.1624 | 0.8 |
| 66 | 11.30 | 22.2 | 0.406 | 0.1544 | 1.6 |
| 67 | 11.48 | 22.0 | 0.409 | 0.1526 | 1.5 |
| 68 | 11.69 | 21.8 | 0.371 | 0.1669 | 1.2 |
| 69 | 11.86 | 21.6 | 0.400 | 0.1635 | 1.4 |
| 70 | 12.04 | 21.4 | 0.421 | 0.1643 | 1.6 |
| 71 | 12.82 | 20.6 | 0.439 | 0.3923 | 0.7 |
| 72 | 13.17 | 20.3 | 0.429 | 0.3403 | 0.7 |
| 73 | 13.33 | 20.1 | 0.462 | 0.3304 | 0.8 |
| 74 | 13.64 | 19.8 | 0.421 | 0.3495 | 0.6 |
| 75 | 14.05 | 19.3 | 0.632 | 0.2971 | 1.7 |
| 76 | 14.31 | 19.0 | 0.315 | 0.2969 | 0.4 |
| 77 | 14.46 | 18.9 | 0.352 | 0.2904 | 0.6 |
| 78 | 14.60 | 18.7 | 0.376 | 0.2872 | 0.8 |
| 79 | 14.79 | 18.5 | 0.383 | 0.2933 | 0.6 |
| 80 | 15.02 | 18.3 | 0.366 | 0.2887 | 0.6 |
| 81 | 15.22 | 18.1 | 0.428 | 0.2833 | 0.8 |
| 82 | 15.45 | 17.8 | 0.421 | 0.2829 | 0.8 |
| 83 | 15.60 | 17.7 | 0.308 | 0.2818 | 0.4 |
| 84 | 15.93 | 17.3 | 0.393 | 0.2644 | 0.7 |
| 85 | 16.20 | 17.0 | 0.385 | 0.2440 | 0.7 |
| 86 | 16.37 | 16.8 | 0.414 | 0.2399 | 0.8 |
| 87 | 16.60 | 16.6 | 0.564 | 0.2307 | 1.5 |
| 88 | 16.80 | 16.4 | 0.365 | 0.2362 | 0.6 |
| 89 | 16.98 | 16.2 | 0.490 | 0.2253 | 1.2 |
| 90 | 17.16 | 16.0 | 0.551 | 0.2184 | 1.5 |
| 91 | 17.37 | 15.8 | 0.568 | 0.2285 | 1.6 |
| 92 | 17.59 | 15.6 | 0.537 | 0.2275 | 1.5 |
| 93 | 17.79 | 15.3 | 0.534 | 0.2256 | 1.4 |
| 94 | 17.96 | 15.2 | 0.516 | 0.2279 | 1.2 |
| 95 | 18.21 | 14.9 | 0.611 | 0.2248 | 2.0 |
| 96 | 18.41 | 14.7 | 0.358 | 0.2287 | 0.6 |
| 97 | 18.61 | 14.5 | 0.422 | 0.2024 | 0.8 |
| 98 | 18.76 | 14.4 | 0.314 | 0.2081 | 0.5 |
| 99 | 18.94 | 14.2 | 0.439 | 0.2047 | 0.9 |
| 100 | 19.12 | 14.0 | 0.475 | 0.2214 | 1.0 |
| 101 | 19.30 | 13.8 | 0.515 | 0.2135 | 1.3 |
| 102 | 19.53 | 13.6 | 0.612 | 0.2170 | 1.7 |
| 103 | 19.79 | 13.3 | 0.579 | 0.2238 | 1.7 |
| 104 | 20.01 | 13.1 | 0.604 | 0.2059 | 1.5 |
| 105 | 20.23 | 12.9 | 0.552 | 0.2202 | 1.2 |
| 106 | 20.55 | 12.6 | 0.527 | 0.2138 | 1.1 |
| 107 | 20.78 | 12.4 | 0.244 | 0.2622 | 0.2 |
| 108 | 21.04 | 12.2 | 0.250 | 0.2690 | 0.2 |
| 109 | 21.17 | 12.0 | 0.336 | 0.3115 | 0.3 |
| 110 | 21.39 | 11.8 | 0.396 | 0.3041 | 0.4 |
| 111 | 21.57 | 11.7 | 0.288 | 0.2844 | 0.2 |
| 112 | 21.92 | 11.4 | 0.427 | 0.2793 | 0.5 |
| 113 | 22.31 | 11.0 | 0.272 | 0.2770 | 0.2 |
| 114 | 22.67 | 10.7 | 0.873 | 0.2496 | 2.3 |
| 115 | 23.13 | 10.3 | 0.320 | 0.2765 | 0.3 |
| 116 | 23.46 | 10.0 | 0.503 | 0.2665 | 0.6 |
| 117 | 23.83 | 9.7 | 0.318 | 0.2826 | 0.2 |
| 118 | 24.15 | 9.5 | 0.228 | 0.3614 | 0.1 |
| 119 | 26.94 | 7.4 | 0.480 | 0.2847 | 0.5 |
| 120 | 27.43 | 7.1 | 0.254 | 0.2285 | 0.2 |

The heat capacity comes to 2.54 MJ/(m³ K), and the last column to 2.57 W/(m K). The mean mode moves at 0.54 km/s and has a width of 0.15 THz, against a mean spacing between branches of 27.52/120 = 0.23 THz. Weighted by the particle conductivity, the median speed is 2.88 km/s, the median lifetime 13 ps and the median mean free path 45 nm.

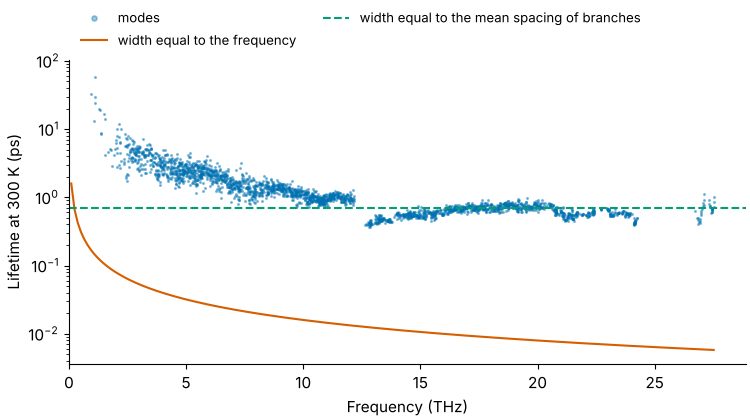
The lifetimes at 300 K of 2,500 modes of S65, picked at random from the mesh's distinct wave vectors. Modes below the dashed line overlap their neighbours, as do some above it where branches crowd. Below the solid line a mode would hardly oscillate, and none of those drawn lies there.

#### The conductivity

Conductivities are in W/(m K). x, y and z are the Cartesian axes in which the conventional cell's unit vectors are a = (−1.000, 0.009, 0.026), b = (0.035, 0.999, −0.005), c = (−0.007, −0.248, −0.969).

| T (K) | xx | yy | zz | yz | xz | xy | Mean as particles | Mean between branches | Mean in total | Width ÷ frequency, capped at 100%, mean by heat capacity |
| --- | --- | --- | --- | --- | --- | --- | --- | --- | --- | --- |
| 50 | 43.482 | 47.480 | 43.772 | −4.305 | 0.615 | 2.366 | 44.903 | 0.009 | 44.911 | 0.1% |
| 100 | 11.258 | 12.504 | 11.392 | −0.853 | 0.116 | 0.599 | 11.633 | 0.085 | 11.718 | 0.3% |
| 150 | 6.189 | 6.832 | 6.307 | −0.395 | 0.056 | 0.313 | 6.240 | 0.203 | 6.443 | 0.6% |
| 200 | 4.359 | 4.789 | 4.476 | −0.246 | 0.044 | 0.203 | 4.223 | 0.318 | 4.541 | 0.9% |
| 300 | 2.932 | 3.210 | 3.061 | −0.139 | 0.043 | 0.111 | 2.574 | 0.494 | 3.068 | 1.4% |
| 400 | 2.345 | 2.574 | 2.488 | −0.100 | 0.044 | 0.071 | 1.864 | 0.605 | 2.469 | 2.0% |
| 500 | 2.023 | 2.233 | 2.176 | −0.082 | 0.045 | 0.048 | 1.466 | 0.678 | 2.144 | 2.4% |
| 600 | 1.818 | 2.020 | 1.977 | −0.072 | 0.046 | 0.033 | 1.210 | 0.728 | 1.938 | 2.9% |
| 750 | 1.618 | 1.816 | 1.781 | −0.064 | 0.046 | 0.018 | 0.961 | 0.777 | 1.738 | 3.7% |
| 900 | 1.487 | 1.685 | 1.650 | −0.060 | 0.045 | 0.008 | 0.798 | 0.810 | 1.607 | 4.4% |

At 300 K the principal values are 2.85, 3.04 and 3.31, and the terms between branches give 16% of the mean. From 300 to 600 K the mean goes as T to the power −0.66, where particles with a classical heat capacity would give −1. The value at 50 K hangs on few modes, and is the least sure.

With the heat capacity C, the mean conductivity gives the diffusivity κ/C, which sets how fast a change of temperature spreads, and the effusivity √(κC), which sets how much heat a surface takes up.

| T (K) | κ (W/(m K)) | C (MJ/(m³ K)) | Diffusivity (mm²/s) | Effusivity (W √s/(m² K)) |
| --- | --- | --- | --- | --- |
| 100 | 11.7 | 0.937 | 12.5 | 3310 |
| 300 | 3.07 | 2.54 | 1.21 | 2790 |
| 600 | 1.94 | 3.17 | 0.611 | 2480 |

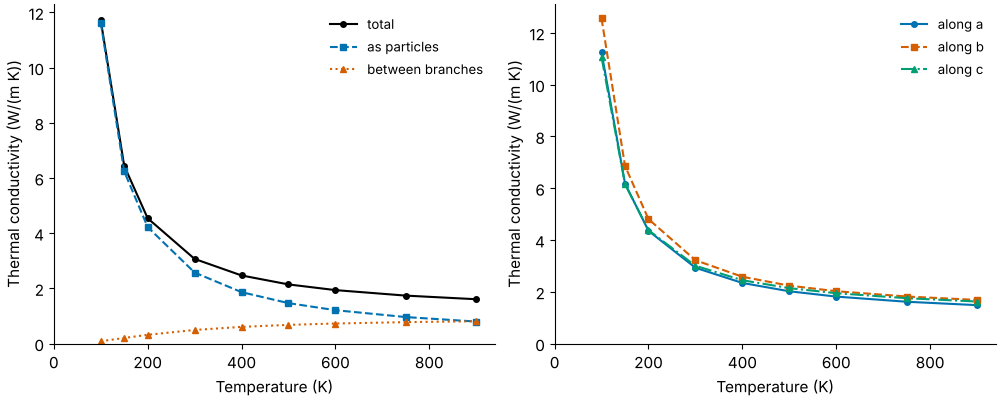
The lattice's thermal conductivity of S65, from the first run (on a mesh, with Lorentzian lines), as the mean over directions with its two parts (left), and in total along the conventional cell's axes (right).

#### Which phonons carry it

| Frequency (THz) | Particle conductivity at 300 K (mW/(m K)) |
| --- | --- |
| 0.00 to 1.38 | 864.1 |
| 1.38 to 2.75 | 1137.1 |
| 2.75 to 4.13 | 304.8 |
| 4.13 to 5.50 | 87.1 |
| 5.50 to 6.88 | 55.9 |
| 6.88 to 8.26 | 34.1 |
| 8.26 to 9.63 | 24.4 |
| 9.63 to 11.01 | 15.0 |
| 11.01 to 12.39 | 8.7 |
| 12.39 to 13.76 | 2.9 |
| 13.76 to 15.14 | 4.7 |
| 15.14 to 16.51 | 4.3 |
| 16.51 to 17.89 | 9.0 |
| 17.89 to 19.27 | 7.5 |
| 19.27 to 20.64 | 8.2 |
| 20.64 to 22.02 | 1.9 |
| 22.02 to 23.39 | 2.9 |
| 23.39 to 24.77 | 0.9 |
| 24.77 to 26.15 | 0.0 |
| 26.15 to 27.52 | 0.6 |

| Mean free path up to (nm) | Share of the particle conductivity |
| --- | --- |
| 0.24 | 0.2% |
| 0.48 | 1.4% |
| 0.96 | 4.5% |
| 1.9 | 8.7% |
| 3.9 | 13.8% |
| 7.7 | 21.2% |
| 15 | 32.5% |
| 31 | 43.8% |
| 62 | 56.9% |
| 124 | 77.0% |
| 247 | 94.5% |

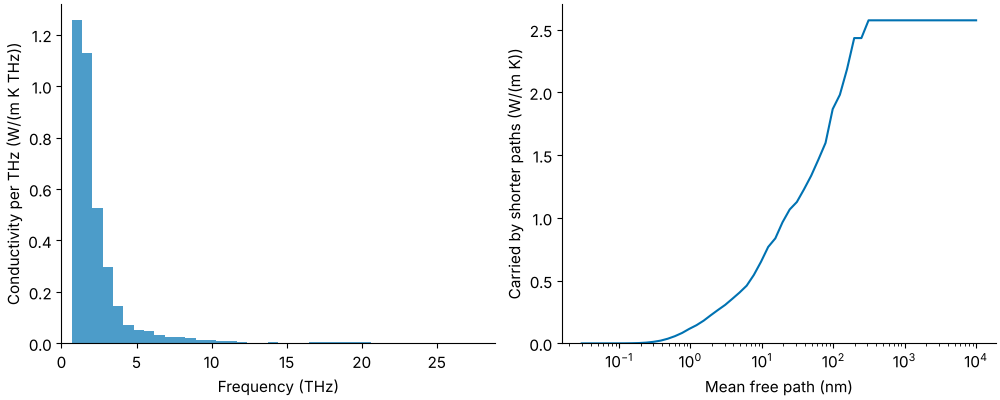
Which phonons of S65 carry the particle part of the conductivity at 300 K, by frequency (left) and accumulated over mean free path (right). Half of it comes from under 1.7 THz, and half from paths shorter than 45 nm.

Walls a distance L apart add a rate of about v/L to each mode. This is the mean conductivity with them, taking the terms between branches as unchanged, beside that of an isotopically pure crystal.

| T (K) | Large crystal | L = 10 nm | L = 30 nm | L = 100 nm | L = 1,000 nm | No isotopes |
| --- | --- | --- | --- | --- | --- | --- |
| 100 | 11.7 | 1.25 | 2.39 | 4.28 | 8.81 | 11.8 |
| 300 | 3.07 | 1.30 | 1.73 | 2.25 | 2.91 | 3.07 |
| 600 | 1.94 | 1.27 | 1.48 | 1.70 | 1.90 | 1.94 |

#### Convergence

At 300 K, as means over directions in W/(m K):

| Run | Wave vectors | Range of the constants (Å) | As particles | Between branches | Total |
| --- | --- | --- | --- | --- | --- |
| Main | 128 | 4.82 | 2.574 | 0.494 | 3.068 |
| Coarser mesh | 45 | 4.82 | 2.092 | 0.476 | 2.569 |
| Coarser mesh and shorter range | 45 | 3.95 | 2.112 | 0.475 | 2.586 |

The runs' differences give an error bar on the mean at 300 K. Where the finer mesh gives more, what a mesh misses is taken to go as its spacing.

| Source | Arithmetic | Change (W/(m K)) |
| --- | --- | --- |
| Mesh, carried on to an endless one | (3.068 − 2.569)/(∛(128/45) − 1) | 1.197 |
| Range of the constants | 2.586 − 2.569 | 0.017 |

The root of the sum of their squares is 1.197 W/(m K).

A finite mesh misses the longest sound waves, and relaxation times treat collisions that keep the crystal momentum as if they resisted the flow. Both tend to make the value too low, and leaving out four-phonon scattering and defects makes it too high.

### The polymorph's values

At 300 K the mean is 3.1 ± 1.2 W/(m K). That bar is the mean's alone, and covers the mesh and the range of the third-order constants, but those constants weren't tested against DFT for S65. It doesn't cover the harmonic supercell's size, four-phonon scattering, the shift of frequencies with temperature or defects, which may matter more.

At 300 K S65 conducts 2.93, 3.22 and 3.00 W/(m K) along its conventional axes a, b and c. Half of its particle part comes from mean free paths under 45 nm, and grains of 30 nm would bring the mean down to 1.73 W/(m K).

In S65 a coarser mesh changes the value at 300 K by −16%, so it isn't converged to better than that. The potential has no spins, so magnetic order, its heat capacity and its coupling to the lattice are left out. No separate long-range electric term is added to the phonons, so the splitting of longitudinal from transverse optical modes is missing at Γ and rough near it. The values are for a perfect crystal, and assume that the phase survives at each temperature.



## Inelastic neutron scattering of polymorph S65

The phonons here are calculated in the learned interatomic potential that was used for the structure search.

A neutron that creates a phonon loses that phonon's energy, so the scattering at each momentum transfer Q maps the spectrum. For one mode of angular frequency ω and eigenvector e, the strength is |Σ b·exp(−Q·U·Q/2)·(Q·e)/√m|²·(n + 1)·ħ/(2ω). Σ runs over the primitive cell's N atoms, b is the natural element's coherent scattering length in pymatgen's table, U the atom's mean square displacement, m its mass and n the mode's occupation. The dynamical matrix is taken at Q with the atoms' positions in its phases, so e already holds the phase factor through which the atoms interfere. S(Q, E) is the sum of the strengths in an energy bin, averaged over the directions of Q, and divided by N and by the bin's width. Modes under 0.1 THz are left out.

### Polymorph S65

The phonons are the learned potential's, from a supercell of 3440 atoms. In each of 40 shells of Q, 0.25 1/Å thick, 100 vectors were drawn at random. The table gives S(Q, E) in thousandths of fm² per meV and atom, averaged over ranges of Q in 1/Å. Empty rows are skipped. Below the optical modes the scattering comes from few of the vectors, and is the least sure. Warming fills the low modes, but its thermal factor also weakens every one-phonon line, so the warm spectrum can lie under the cold one at high energies.

| Energy (meV) | 20 K, Q 0 to 2 | 20 K, Q 2 to 4 | 20 K, Q 4 to 6 | 20 K, Q 6 to 8 | 20 K, Q 8 to 10 | 300 K, Q 2 to 10 |
| --- | --- | --- | --- | --- | --- | --- |
| 0.0 to 2.6 | 0.1 | 1.4 | 4.3 | 1.3 | 2.0 | 17.8 |
| 2.6 to 5.3 | 0.3 | 3.3 | 6.7 | 11.7 | 21.4 | 58.5 |
| 5.3 to 7.9 | 0.3 | 4.0 | 12.5 | 22.0 | 38.5 | 68.6 |
| 7.9 to 10.5 | 0.6 | 8.8 | 24.7 | 47.0 | 52.5 | 91.0 |
| 10.5 to 13.1 | 0.8 | 9.7 | 28.5 | 52.5 | 73.5 | 92.1 |
| 13.1 to 15.8 | 0.7 | 8.3 | 22.5 | 44.3 | 58.6 | 64.1 |
| 15.8 to 18.4 | 0.8 | 9.9 | 26.1 | 48.7 | 70.1 | 65.1 |
| 18.4 to 21.0 | 1.0 | 12.2 | 32.7 | 54.9 | 83.0 | 69.5 |
| 21.0 to 23.7 | 1.0 | 13.7 | 34.9 | 62.1 | 94.0 | 70.8 |
| 23.7 to 26.3 | 1.1 | 12.0 | 31.8 | 55.3 | 83.4 | 58.5 |
| 26.3 to 28.9 | 0.9 | 11.5 | 29.2 | 51.5 | 77.0 | 51.5 |
| 28.9 to 31.6 | 1.0 | 11.5 | 28.8 | 52.5 | 78.3 | 49.8 |
| 31.6 to 34.2 | 1.0 | 9.5 | 25.5 | 47.3 | 68.5 | 42.0 |
| 34.2 to 36.8 | 1.0 | 9.2 | 24.6 | 46.0 | 65.3 | 39.4 |
| 36.8 to 39.4 | 1.0 | 9.7 | 24.8 | 44.6 | 63.3 | 37.6 |
| 39.4 to 42.1 | 1.4 | 9.4 | 24.8 | 45.1 | 67.3 | 37.4 |
| 42.1 to 44.7 | 1.5 | 9.8 | 25.6 | 46.1 | 69.6 | 37.6 |
| 44.7 to 47.3 | 1.5 | 9.1 | 22.6 | 41.3 | 62.6 | 33.1 |
| 47.3 to 50.0 | 1.3 | 7.2 | 17.9 | 32.8 | 46.6 | 25.1 |
| 50.0 to 52.6 | 0.2 | 1.0 | 2.7 | 4.3 | 6.5 | 3.4 |
| 52.6 to 55.2 | 0.6 | 4.7 | 11.4 | 20.4 | 30.1 | 15.7 |
| 55.2 to 57.9 | 0.4 | 2.9 | 7.8 | 13.8 | 21.9 | 10.8 |
| 57.9 to 60.5 | 0.8 | 6.4 | 16.4 | 29.7 | 45.6 | 22.9 |
| 60.5 to 63.1 | 0.7 | 5.4 | 14.7 | 27.6 | 39.6 | 20.3 |
| 63.1 to 65.7 | 0.6 | 4.6 | 12.0 | 21.2 | 33.3 | 16.6 |
| 65.7 to 68.4 | 0.6 | 5.2 | 13.8 | 24.9 | 37.5 | 18.8 |
| 68.4 to 71.0 | 0.7 | 5.6 | 14.7 | 26.4 | 40.7 | 20.1 |
| 71.0 to 73.6 | 0.7 | 5.4 | 13.4 | 25.3 | 38.4 | 18.8 |
| 73.6 to 76.3 | 0.7 | 4.6 | 11.4 | 21.1 | 32.9 | 15.8 |
| 76.3 to 78.9 | 0.8 | 5.5 | 14.1 | 24.8 | 37.4 | 18.3 |
| 78.9 to 81.5 | 0.7 | 4.3 | 11.1 | 18.9 | 30.3 | 14.4 |
| 81.5 to 84.2 | 0.7 | 4.0 | 10.1 | 18.0 | 28.2 | 13.4 |
| 84.2 to 86.8 | 0.7 | 3.0 | 7.8 | 15.3 | 24.7 | 11.1 |
| 86.8 to 89.4 | 1.2 | 4.6 | 12.2 | 23.4 | 35.3 | 16.7 |
| 89.4 to 92.0 | 0.6 | 2.4 | 6.4 | 11.9 | 18.5 | 8.6 |
| 92.0 to 94.7 | 0.3 | 1.5 | 3.8 | 7.5 | 11.4 | 5.3 |
| 94.7 to 97.3 | 0.7 | 2.7 | 6.6 | 12.3 | 19.9 | 9.1 |
| 97.3 to 99.9 | 0.6 | 2.2 | 5.9 | 10.4 | 16.2 | 7.5 |
| 99.9 to 102.6 | 0.1 | 0.4 | 1.2 | 2.2 | 2.9 | 1.5 |
| 110.5 to 113.1 | 0.2 | 1.0 | 2.4 | 4.3 | 6.6 | 2.9 |
| 113.1 to 115.7 | 0.1 | 0.8 | 2.1 | 3.9 | 5.7 | 2.5 |

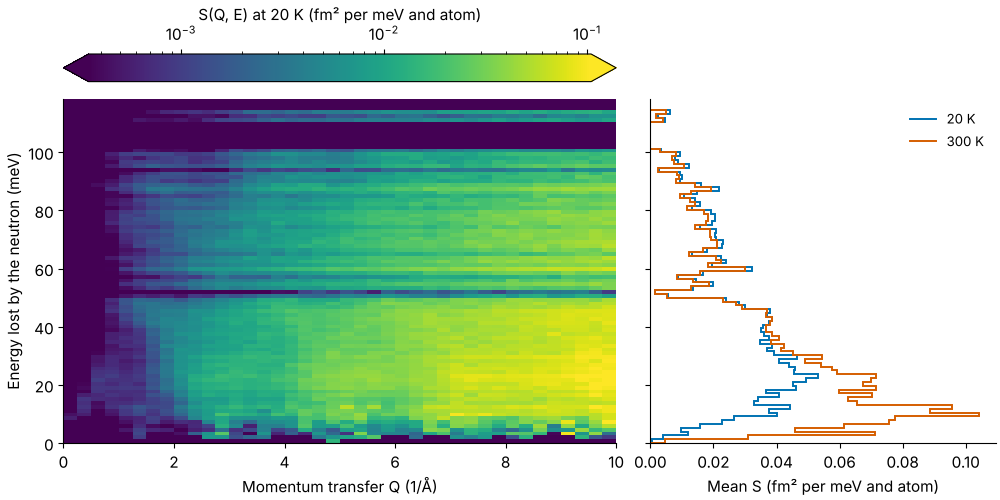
The coherent one-phonon scattering by a powder of S65 at 20 K (left, on a logarithmic scale), and its mean over Q from 2 to 10 1/Å at two temperatures (right). The speckle comes from sampling 100 vectors in each shell of Q.

These are the peaks of the mean spectrum at 20 K. A peak is a bin, 1.31 meV wide, that stands over three combined standard errors above the dip between it and any higher one. The search starts after the first bin that lies wholly above 0.1 THz, and at most the ten highest are listed.

| Energy (meV) | THz | S (fm² per meV and atom) | Standard error of S over ten batches of directions |
| --- | --- | --- | --- |
| 12.5 | 3.02 | 0.0443 | ±0.0016 |
| 16.4 | 3.97 | 0.0407 | ±0.0007 |
| 23.0 | 5.56 | 0.0530 | ±0.0010 |
| 29.6 | 7.15 | 0.0463 | ±0.0007 |
| 42.7 | 10.33 | 0.0386 | ±0.0007 |
| 59.8 | 14.47 | 0.0322 | ±0.0006 |
| 62.5 | 15.10 | 0.0241 | ±0.0003 |
| 69.0 | 16.69 | 0.0229 | ±0.0004 |
| 78.2 | 18.92 | 0.0204 | ±0.0003 |
| 87.4 | 21.14 | 0.0217 | ±0.0003 |

### Limits

The bars cover the sampling alone. Incoherent scattering, absorption, scattering by several phonons and the modes' widths are left out, as is which Q and E an instrument can reach. No separate long-range electric term is added to the phonons, so the splitting of longitudinal from transverse optical modes is missing at Γ and rough near it. The potential has no spins, and magnetic scattering is left out.

## Powder patterns and thermal motion of polymorph S65

DFT here is VASP in r²SCAN+rVV10.

The phonons here are calculated in the learned interatomic potential that was used for the structure search.

A powder pattern is how a laboratory would recognise the phase. The lines' places follow from the cell by Bragg's law, λ = 2d sin θ, and their strengths from the structure factor F = Σ f·exp(−2π² g·U·g)·exp(2πi g·r), summed over the atoms. Here g is the reciprocal vector of length 1/d, r an atom's place, U its tensor of mean square displacements, and f its scattering strength. For X-rays f starts at the atomic number and falls with sin θ/λ, and for neutrons it's a fixed length, which doesn't grow with the atomic number. Both come from standard tables for neutral, natural atoms. The wavelength is set to λ = 1.5406 Å (copper Kα₁) throughout.

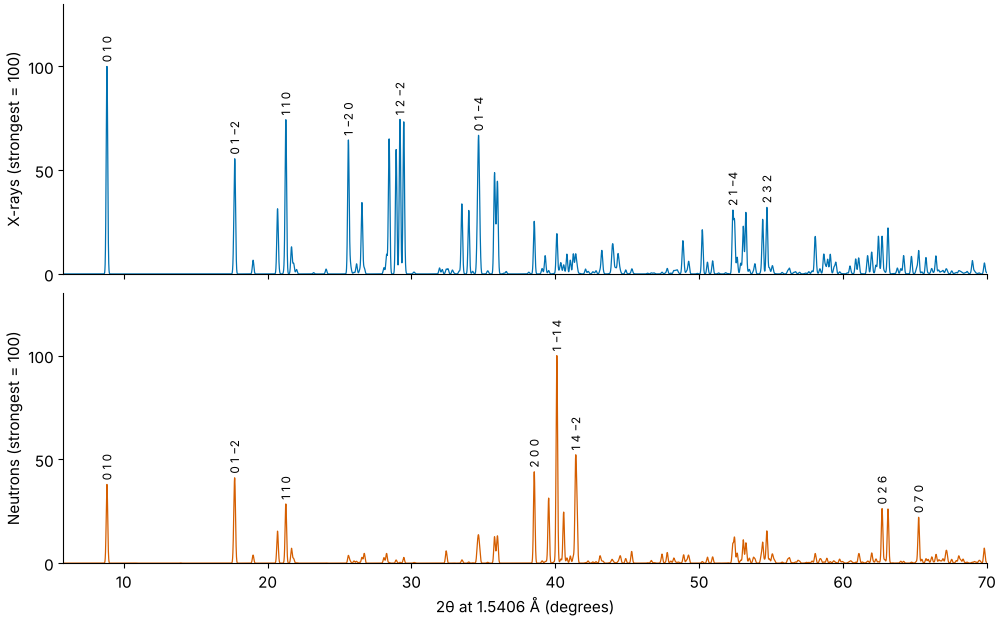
The calculated powder pattern of S65, for X-rays (top) and neutrons (bottom). Lines are given a full width of 0.12°, and some strong peaks are labelled, in the conventional cell of S65, by the reflection that adds the most at their top.

### Polymorph S65

DFT's static cell, in P1, has a = 4.650, b = 10.292 and c = 10.318 Å, with α = 104.1°, β = 91.1° and γ = 91.7°. The thermal strain comes from the learned potential's phonons in twelve strained cells. To first order it is the elastic compliance times Σ E·γ/V, where E is a mode's energy with its zero-point part, γ its Grüneisen tensor and V the volume. At 300 K that gives 0.46%, 0.25% and 0.24% along a, b and c. The cell then has a = 4.672, b = 10.317 and c = 10.343 Å, with α = 104.1°, β = 90.9° and γ = 91.7°, which is 1.0% larger in volume. The fractional coordinates are left as DFT's.

#### Thermal motion

An atom of mass m has U = Σ E·e·e*/(m·ω²), averaged over the mesh's wave vectors and summed over the branches, where E is a mode's energy with its zero-point part and e the atom's part of its eigenvector. These come from the learned potential's harmonic phonons, on a mesh of 12×6×6. A finite mesh misses a little of the longest waves' motion. At 300 K the distinct sites have the following, in Å², with B = 8π²U for the mean.

| Element and Wyckoff letter | x | y | z | Least U | Middle | Greatest | Mean U | B |
| --- | --- | --- | --- | --- | --- | --- | --- | --- |
| O a | 0.5538 | 0.8459 | 0.9274 | 0.0041 | 0.0042 | 0.0081 | 0.0055 | 0.43 |
| O a | 0.1254 | 0.8320 | 0.5930 | 0.0041 | 0.0045 | 0.0085 | 0.0057 | 0.45 |
| O a | 0.6421 | 0.4075 | 0.5830 | 0.0043 | 0.0048 | 0.0115 | 0.0069 | 0.54 |
| O a | 0.1210 | 0.4017 | 0.2376 | 0.0038 | 0.0090 | 0.0097 | 0.0075 | 0.59 |
| O a | 0.0873 | 0.4114 | 0.7337 | 0.0044 | 0.0054 | 0.0101 | 0.0066 | 0.52 |
| O a | 0.0903 | 0.1219 | 0.1571 | 0.0036 | 0.0048 | 0.0090 | 0.0058 | 0.46 |
| O a | 0.6055 | 0.1210 | 0.4992 | 0.0038 | 0.0047 | 0.0086 | 0.0057 | 0.45 |
| O a | 0.5998 | 0.6762 | 0.6485 | 0.0042 | 0.0060 | 0.0105 | 0.0069 | 0.54 |
| O a | 0.5954 | 0.5355 | 0.3650 | 0.0050 | 0.0067 | 0.0123 | 0.0080 | 0.63 |
| O a | 0.1113 | 0.9664 | 0.8730 | 0.0038 | 0.0045 | 0.0073 | 0.0052 | 0.41 |
| O a | 0.5821 | 0.9595 | 0.7059 | 0.0041 | 0.0042 | 0.0073 | 0.0052 | 0.41 |
| O a | 0.0803 | 0.2402 | 0.4509 | 0.0043 | 0.0059 | 0.0089 | 0.0063 | 0.50 |
| O a | 0.6523 | 0.2380 | 0.2733 | 0.0042 | 0.0048 | 0.0080 | 0.0057 | 0.45 |
| O a | 0.5677 | 0.8477 | 0.4228 | 0.0041 | 0.0045 | 0.0079 | 0.0055 | 0.43 |
| O a | 0.1007 | 0.8460 | 0.0993 | 0.0043 | 0.0044 | 0.0089 | 0.0059 | 0.46 |
| O a | 0.5458 | 0.6764 | 0.1499 | 0.0043 | 0.0050 | 0.0120 | 0.0071 | 0.56 |
| O a | 0.0793 | 0.6818 | 0.8052 | 0.0038 | 0.0097 | 0.0105 | 0.0080 | 0.63 |
| O a | 0.5907 | 0.4091 | 0.0813 | 0.0042 | 0.0057 | 0.0100 | 0.0066 | 0.52 |
| O a | 0.0998 | 0.1141 | 0.6620 | 0.0036 | 0.0047 | 0.0093 | 0.0059 | 0.46 |
| O a | 0.6052 | 0.1245 | 0.0009 | 0.0036 | 0.0047 | 0.0089 | 0.0057 | 0.45 |
| O a | 0.1110 | 0.6712 | 0.2955 | 0.0044 | 0.0056 | 0.0107 | 0.0069 | 0.54 |
| O a | 0.6081 | 0.5425 | 0.8663 | 0.0051 | 0.0064 | 0.0122 | 0.0079 | 0.62 |
| O a | 0.1053 | 0.9659 | 0.3809 | 0.0039 | 0.0044 | 0.0075 | 0.0052 | 0.41 |
| O a | 0.5708 | 0.9656 | 0.2030 | 0.0041 | 0.0042 | 0.0075 | 0.0053 | 0.42 |
| O a | 0.0627 | 0.2523 | 0.9506 | 0.0041 | 0.0063 | 0.0092 | 0.0065 | 0.51 |
| O a | 0.6411 | 0.2307 | 0.7689 | 0.0044 | 0.0049 | 0.0078 | 0.0057 | 0.45 |
| V a | 0.7949 | 0.5461 | 0.7294 | 0.0030 | 0.0042 | 0.0052 | 0.0041 | 0.33 |
| V a | 0.4010 | 0.5344 | 0.2261 | 0.0030 | 0.0044 | 0.0050 | 0.0041 | 0.33 |
| Mn a | 0.8569 | 0.0992 | 0.3225 | 0.0033 | 0.0038 | 0.0050 | 0.0041 | 0.32 |
| Mn a | 0.3959 | 0.3576 | 0.4066 | 0.0047 | 0.0069 | 0.0071 | 0.0062 | 0.49 |
| Mn a | 0.8249 | 0.7041 | 0.4693 | 0.0046 | 0.0057 | 0.0091 | 0.0065 | 0.51 |
| Mn a | 0.8510 | 0.0985 | 0.8282 | 0.0032 | 0.0038 | 0.0047 | 0.0039 | 0.31 |
| Mn a | 0.3761 | 0.3664 | 0.8860 | 0.0047 | 0.0065 | 0.0071 | 0.0061 | 0.48 |
| Mn a | 0.7954 | 0.7124 | 0.9981 | 0.0047 | 0.0063 | 0.0076 | 0.0062 | 0.49 |
| Sb a | 0.8706 | 0.2597 | 0.6174 | 0.0028 | 0.0033 | 0.0042 | 0.0035 | 0.27 |
| Sb a | 0.3415 | 0.8073 | 0.7532 | 0.0030 | 0.0032 | 0.0041 | 0.0034 | 0.27 |
| Sb a | 0.3525 | 0.9887 | 0.5508 | 0.0029 | 0.0032 | 0.0035 | 0.0032 | 0.25 |
| Sb a | 0.8556 | 0.2753 | 0.1187 | 0.0030 | 0.0032 | 0.0037 | 0.0033 | 0.26 |
| Sb a | 0.3248 | 0.8231 | 0.2565 | 0.0028 | 0.0033 | 0.0047 | 0.0036 | 0.28 |
| Sb a | 0.3364 | 0.9953 | 0.0454 | 0.0028 | 0.0031 | 0.0034 | 0.0031 | 0.24 |

| T (K) | Mean U of O | Mean U of V | Mean U of Mn | Mean U of Sb |
| --- | --- | --- | --- | --- |
| 0 | 0.0029 | 0.0014 | 0.0017 | 0.0008 |
| 100 | 0.0035 | 0.0019 | 0.0024 | 0.0014 |
| 200 | 0.0047 | 0.0029 | 0.0039 | 0.0023 |
| 300 | 0.0063 | 0.0041 | 0.0055 | 0.0033 |
| 400 | 0.0079 | 0.0054 | 0.0072 | 0.0044 |
| 600 | 0.0114 | 0.0079 | 0.0106 | 0.0065 |
| 900 | 0.0168 | 0.0117 | 0.0159 | 0.0097 |

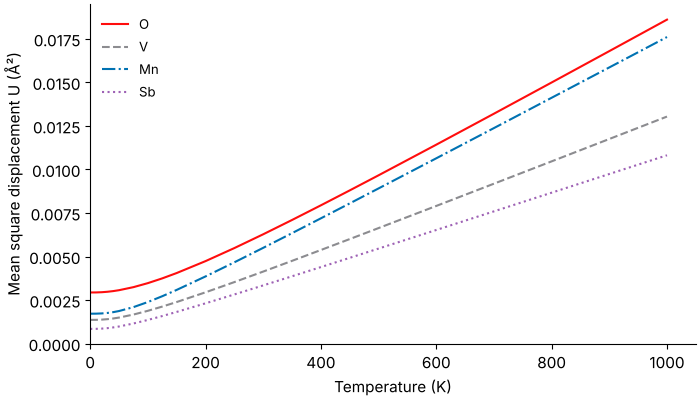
The harmonic mean square displacement along one direction in S65, averaged over directions and over each element's atoms. What remains at 0 K is zero-point motion.

#### The strongest X-ray line, worked through

For 0 1 0, d = 9.9997 Å, so 2θ = 8.84° and sin θ/λ = 0.0500 per Å. Each element's sum is over its atoms in the calculated cell of 40, and holds their phases and thermal factors.

| Element | f (electrons) | Sum, real part | Imaginary part |
| --- | --- | --- | --- |
| O | 7.80 | 2.188 | 0.640 |
| V | 22.21 | −1.934 | −0.500 |
| Mn | 24.28 | −0.185 | 0.757 |
| Sb | 49.92 | 2.572 | 0.053 |

Adding f times each sum gives |F| = 99.1 electrons. The line's strength is |F|² times the number of equivalent reflections, 2, times the Lorentz and polarisation factor (1 + cos²2θ)/(sin²θ·cos θ) = 334.1. Neutrons have the same form without the factor 1 + cos²2θ.

#### Lines

From 2θ = 3.1° to 70°, 199 distinct reflections reach 1% of the strongest for X-rays or for neutrons. These are the 150 strongest. Reflections that overlap are listed apart.

| h k l | d (Å) | 2θ (°) | Equivalents | X-ray F (electrons) | X-ray strength (strongest = 100) | Neutron F (fm) | Neutron strength (strongest = 100) |
| --- | --- | --- | --- | --- | --- | --- | --- |
| 0 1 0 | 9.9997 | 8.84 | 2 | 99.1 | 100.0 | 28.5 | 70.6 |
| 0 0 2 | 5.0143 | 17.67 | 2 | 75.1 | 14.1 | 37.4 | 30.9 |
| 0 2 0 | 4.9999 | 17.73 | 2 | 88.0 | 19.2 | 19.4 | 8.3 |
| 0 1 −2 | 4.9982 | 17.73 | 2 | 105.8 | 27.7 | 47.0 | 48.4 |
| 1 0 0 | 4.6683 | 19.00 | 2 | 55.5 | 6.6 | 19.4 | 7.2 |
| 1 −1 0 | 4.2889 | 20.69 | 2 | 131.0 | 30.9 | 42.0 | 28.6 |
| 1 0 1 | 4.1931 | 21.17 | 2 | 34.1 | 2.0 | 4.4 | 0.3 |
| 1 1 0 | 4.1736 | 21.27 | 2 | 208.7 | 74.1 | 58.7 | 53.0 |
| 0 1 2 | 4.0990 | 21.66 | 2 | 88.3 | 12.7 | 29.8 | 13.2 |
| 0 2 −2 | 4.0727 | 21.80 | 2 | 49.7 | 4.0 | 16.7 | 4.1 |
| 1 1 −1 | 4.0345 | 22.01 | 2 | 37.0 | 2.2 | 4.8 | 0.3 |
| 1 1 1 | 3.6943 | 24.07 | 2 | 42.3 | 2.3 | 3.5 | 0.2 |
| 1 −2 0 | 3.4744 | 25.62 | 2 | 236.0 | 64.1 | 25.1 | 6.8 |
| 1 0 −2 | 3.4593 | 25.73 | 2 | 65.8 | 4.9 | 13.8 | 2.0 |
| 1 −1 2 | 3.4004 | 26.19 | 2 | 66.6 | 4.9 | 12.7 | 1.7 |
| 1 2 0 | 3.3532 | 26.56 | 2 | 179.2 | 34.3 | 22.6 | 5.1 |
| 0 3 0 | 3.3332 | 26.72 | 2 | 52.8 | 2.9 | 29.7 | 8.7 |
| 0 2 2 | 3.1740 | 28.09 | 2 | 56.4 | 3.0 | 23.5 | 5.0 |
| 0 3 −2 | 3.1537 | 28.28 | 2 | 96.8 | 8.8 | 30.9 | 8.5 |
| −1 2 1 | 3.1391 | 28.41 | 2 | 60.9 | 3.4 | 1.1 | 0.0 |
| −1 1 2 | 3.1344 | 28.45 | 2 | 260.6 | 62.7 | 7.9 | 0.6 |
| 1 −2 2 | 3.0828 | 28.94 | 2 | 259.6 | 59.9 | 18.2 | 2.8 |
| 1 2 −2 | 3.0553 | 29.21 | 2 | 292.2 | 74.5 | 9.5 | 0.8 |
| 1 1 2 | 3.0286 | 29.47 | 2 | 292.0 | 73.0 | 25.0 | 5.1 |
| 1 −3 1 | 2.7984 | 31.96 | 2 | 63.4 | 2.9 | 3.5 | 0.1 |
| 1 1 −3 | 2.7827 | 32.14 | 2 | 55.1 | 2.2 | 4.4 | 0.1 |
| 1 −3 0 | 2.7595 | 32.42 | 2 | 56.4 | 2.2 | 40.0 | 11.0 |
| −1 2 2 | 2.6725 | 33.50 | 2 | 225.0 | 32.9 | 19.8 | 2.5 |
| 1 −3 2 | 2.6356 | 33.99 | 2 | 220.6 | 30.6 | 12.9 | 1.0 |
| 1 3 −2 | 2.5914 | 34.58 | 2 | 177.1 | 19.0 | 45.8 | 12.8 |
| 0 1 −4 | 2.5854 | 34.67 | 2 | 306.8 | 56.7 | 57.1 | 19.8 |
| 1 2 2 | 2.5795 | 34.75 | 2 | 173.9 | 18.1 | 35.4 | 7.6 |
| 0 3 2 | 2.5078 | 35.78 | 2 | 280.9 | 44.4 | 63.4 | 23.0 |
| 0 0 4 | 2.5071 | 35.79 | 2 | 78.4 | 3.5 | 7.6 | 0.3 |
| 0 4 0 | 2.4999 | 35.89 | 2 | 138.4 | 10.7 | 23.8 | 3.2 |
| 0 2 −4 | 2.4991 | 35.91 | 2 | 71.9 | 2.9 | 20.6 | 2.4 |
| 0 4 −2 | 2.4937 | 35.99 | 2 | 273.0 | 41.4 | 63.8 | 23.1 |
| 2 0 0 | 2.3342 | 38.54 | 2 | 229.4 | 25.1 | 127.9 | 81.9 |
| 0 1 4 | 2.3028 | 39.09 | 2 | 75.3 | 2.6 | 20.4 | 2.0 |
| 2 −1 0 | 2.2912 | 39.29 | 2 | 114.3 | 6.0 | 14.6 | 1.0 |
| 0 3 −4 | 2.2903 | 39.31 | 2 | 76.4 | 2.7 | 2.5 | 0.0 |
| 1 1 −4 | 2.2773 | 39.54 | 2 | 60.2 | 1.6 | 110.5 | 58.3 |
| 1 −1 4 | 2.2465 | 40.11 | 2 | 144.6 | 9.1 | 146.5 | 100.0 |
| −1 3 2 | 2.2460 | 40.11 | 2 | 149.8 | 9.8 | 136.1 | 86.3 |
| 1 0 −4 | 2.2317 | 40.38 | 2 | 108.5 | 5.1 | 28.0 | 3.6 |
| 1 −4 2 | 2.2212 | 40.58 | 2 | 98.7 | 4.1 | 100.2 | 45.8 |
| 1 2 −4 | 2.2094 | 40.81 | 2 | 150.7 | 9.6 | 32.2 | 4.7 |
| 1 −2 4 | 2.1972 | 41.05 | 2 | 126.4 | 6.6 | 37.8 | 6.4 |
| 1 0 4 | 2.1865 | 41.26 | 2 | 153.3 | 9.6 | 36.3 | 5.9 |
| 1 4 −2 | 2.1786 | 41.41 | 2 | 143.7 | 8.4 | 138.2 | 84.0 |
| 1 3 2 | 2.1741 | 41.50 | 2 | 87.2 | 3.1 | 104.2 | 47.6 |
| 2 −2 0 | 2.1445 | 42.10 | 2 | 77.5 | 2.4 | 10.0 | 0.4 |
| 2 0 2 | 2.0966 | 43.11 | 2 | 60.0 | 1.3 | 38.8 | 6.2 |
| −1 1 4 | 2.0908 | 43.24 | 2 | 172.4 | 11.0 | 15.3 | 1.0 |
| −2 1 2 | 2.0592 | 43.93 | 2 | 57.3 | 1.2 | 24.0 | 2.3 |
| 1 −3 4 | 2.0579 | 43.96 | 2 | 162.6 | 9.4 | 15.5 | 1.0 |
| 1 3 −4 | 2.0545 | 44.04 | 2 | 157.9 | 8.8 | 16.8 | 1.1 |
| 0 4 2 | 2.0466 | 44.22 | 2 | 76.4 | 2.0 | 4.6 | 0.1 |
| 1 1 4 | 2.0405 | 44.36 | 2 | 159.2 | 8.8 | 15.0 | 0.9 |
| 0 5 −2 | 2.0367 | 44.45 | 2 | 80.3 | 2.2 | 6.7 | 0.2 |
| 0 4 −4 | 2.0364 | 44.45 | 2 | 56.8 | 1.1 | 24.8 | 2.4 |
| 2 −2 2 | 2.0331 | 44.53 | 2 | 49.3 | 0.8 | 37.7 | 5.5 |
| 2 2 −2 | 2.0173 | 44.90 | 2 | 75.5 | 1.9 | 32.8 | 4.1 |
| 0 5 0 | 1.9999 | 45.31 | 2 | 47.1 | 0.7 | 49.7 | 9.3 |
| 2 −3 0 | 1.9447 | 46.67 | 2 | 38.8 | 0.5 | 25.4 | 2.3 |
| −2 2 2 | 1.9156 | 47.42 | 2 | 52.9 | 0.8 | 47.8 | 7.9 |
| −1 4 2 | 1.9019 | 47.78 | 2 | 83.6 | 2.1 | 51.5 | 9.1 |
| 1 −5 2 | 1.8850 | 48.24 | 2 | 73.4 | 1.6 | 36.6 | 4.5 |
| 1 −5 0 | 1.8625 | 48.86 | 2 | 208.0 | 12.1 | 3.2 | 0.0 |
| 1 4 −4 | 1.8603 | 48.92 | 2 | 63.8 | 1.1 | 26.0 | 2.2 |
| 2 3 −2 | 1.8600 | 48.93 | 2 | 123.9 | 4.3 | 39.2 | 5.1 |
| 1 2 4 | 1.8532 | 49.12 | 2 | 63.9 | 1.1 | 27.2 | 2.4 |
| 1 5 −2 | 1.8491 | 49.24 | 2 | 89.0 | 2.2 | 34.4 | 3.9 |
| 2 2 2 | 1.8472 | 49.29 | 2 | 105.7 | 3.1 | 29.5 | 2.8 |
| 1 5 0 | 1.8151 | 50.22 | 2 | 284.6 | 21.3 | 21.2 | 1.4 |
| 0 3 4 | 1.8032 | 50.58 | 2 | 147.1 | 5.6 | 40.9 | 5.2 |
| 0 5 −4 | 1.7912 | 50.94 | 2 | 155.7 | 6.2 | 42.0 | 5.4 |
| 2 1 −4 | 1.7466 | 52.34 | 2 | 348.1 | 29.0 | 74.3 | 16.3 |
| −2 3 2 | 1.7428 | 52.46 | 2 | 319.0 | 24.3 | 87.0 | 22.2 |
| 2 −4 0 | 1.7372 | 52.64 | 2 | 184.0 | 8.0 | 55.4 | 9.0 |
| 2 0 −4 | 1.7296 | 52.89 | 2 | 148.0 | 5.1 | 30.2 | 2.6 |
| 2 −4 2 | 1.7243 | 53.07 | 2 | 313.6 | 22.8 | 85.1 | 20.9 |
| 2 −1 4 | 1.7188 | 53.25 | 2 | 346.5 | 27.7 | 74.7 | 16.0 |
| 2 2 −4 | 1.7115 | 53.50 | 2 | 57.1 | 0.7 | 31.2 | 2.8 |
| −1 3 4 | 1.7033 | 53.78 | 2 | 66.5 | 1.0 | 39.5 | 4.4 |
| 2 −2 4 | 1.7002 | 53.88 | 2 | 146.5 | 4.8 | 35.7 | 3.6 |
| 2 0 4 | 1.6879 | 54.31 | 2 | 69.8 | 1.1 | 44.1 | 5.4 |
| 2 4 −2 | 1.6847 | 54.42 | 2 | 346.0 | 26.2 | 81.4 | 18.3 |
| 1 −5 4 | 1.6804 | 54.57 | 2 | 40.4 | 0.4 | 31.9 | 2.8 |
| 2 4 0 | 1.6766 | 54.70 | 2 | 153.2 | 5.1 | 68.5 | 12.9 |
| 2 3 2 | 1.6763 | 54.71 | 2 | 347.1 | 26.1 | 76.8 | 16.2 |
| 0 0 6 | 1.6714 | 54.89 | 2 | 99.8 | 2.1 | 37.2 | 3.8 |
| 0 6 0 | 1.6666 | 55.06 | 2 | 68.1 | 1.0 | 31.8 | 2.7 |
| 0 3 −6 | 1.6661 | 55.08 | 2 | 80.7 | 1.4 | 35.8 | 3.5 |
| 1 5 −4 | 1.6644 | 55.14 | 2 | 62.8 | 0.8 | 35.8 | 3.5 |
| 1 3 4 | 1.6616 | 55.24 | 2 | 18.9 | 0.1 | 29.5 | 2.4 |
| 2 −3 4 | 1.6365 | 56.16 | 2 | 85.7 | 1.5 | 35.6 | 3.3 |
| −1 5 2 | 1.6337 | 56.26 | 2 | 66.9 | 0.9 | 27.2 | 1.9 |
| 2 3 −4 | 1.6331 | 56.29 | 2 | 78.4 | 1.2 | 32.9 | 2.8 |
| 1 2 −6 | 1.6177 | 56.87 | 2 | 26.5 | 0.1 | 30.8 | 2.4 |
| 1 −6 0 | 1.5876 | 58.05 | 2 | 255.1 | 12.3 | 43.9 | 4.8 |
| 0 1 6 | 1.5867 | 58.09 | 2 | 86.7 | 1.4 | 34.0 | 2.9 |
| 1 0 −6 | 1.5860 | 58.12 | 2 | 189.3 | 6.8 | 23.9 | 1.4 |
| 0 4 −6 | 1.5791 | 58.39 | 2 | 114.6 | 2.5 | 35.6 | 3.1 |
| 0 6 −4 | 1.5768 | 58.49 | 2 | 31.4 | 0.2 | 32.2 | 2.6 |
| 1 3 −6 | 1.5724 | 58.67 | 2 | 224.9 | 9.4 | 21.1 | 1.1 |
| −2 4 2 | 1.5696 | 58.78 | 2 | 127.4 | 3.0 | 8.0 | 0.2 |
| −2 2 4 | 1.5672 | 58.88 | 2 | 56.5 | 0.6 | 41.9 | 4.3 |
| 1 −3 6 | 1.5658 | 58.94 | 2 | 191.6 | 6.7 | 3.6 | 0.0 |
| 1 0 6 | 1.5615 | 59.12 | 2 | 226.8 | 9.4 | 22.3 | 1.2 |
| 2 −5 2 | 1.5550 | 59.39 | 2 | 126.7 | 2.9 | 17.0 | 0.7 |
| 1 6 0 | 1.5522 | 59.51 | 2 | 174.6 | 5.5 | 16.3 | 0.6 |
| 2 −5 0 | 1.5461 | 59.76 | 2 | 39.4 | 0.3 | 32.8 | 2.6 |
| 3 1 0 | 1.5294 | 60.49 | 2 | 145.8 | 3.7 | 20.1 | 1.0 |
| −1 4 4 | 1.5203 | 60.89 | 2 | 206.2 | 7.2 | 18.5 | 0.8 |
| −1 1 6 | 1.5157 | 61.09 | 2 | 196.3 | 6.5 | 49.1 | 5.6 |
| 2 2 4 | 1.5143 | 61.15 | 2 | 74.2 | 0.9 | 36.9 | 3.2 |
| 1 −6 4 | 1.5022 | 61.70 | 2 | 201.8 | 6.7 | 17.5 | 0.7 |
| 3 −2 0 | 1.5010 | 61.75 | 2 | 138.9 | 3.2 | 24.0 | 1.3 |
| 1 4 −6 | 1.4961 | 61.98 | 2 | 150.1 | 3.7 | 32.8 | 2.4 |
| 1 −4 6 | 1.4955 | 62.00 | 2 | 195.6 | 6.3 | 53.6 | 6.5 |
| 1 1 6 | 1.4893 | 62.29 | 2 | 150.1 | 3.6 | 37.2 | 3.1 |
| 1 6 −4 | 1.4857 | 62.46 | 2 | 237.0 | 9.0 | 14.3 | 0.5 |
| 1 4 4 | 1.4854 | 62.47 | 2 | 239.4 | 9.2 | 17.0 | 0.6 |
| 0 2 6 | 1.4802 | 62.72 | 2 | 336.4 | 18.0 | 148.1 | 48.8 |
| −3 1 2 | 1.4718 | 63.12 | 2 | 137.1 | 3.0 | 12.1 | 0.3 |
| 0 5 −6 | 1.4715 | 63.13 | 2 | 325.5 | 16.6 | 146.9 | 47.5 |
| 3 −2 2 | 1.4580 | 63.78 | 2 | 134.8 | 2.8 | 8.4 | 0.2 |
| −2 3 4 | 1.4531 | 64.02 | 2 | 125.1 | 2.4 | 25.8 | 1.4 |
| 3 2 −2 | 1.4492 | 64.22 | 2 | 240.4 | 8.7 | 27.5 | 1.6 |
| 3 1 2 | 1.4384 | 64.76 | 2 | 238.6 | 8.5 | 20.6 | 0.9 |
| 2 −5 4 | 1.4310 | 65.14 | 2 | 125.3 | 2.3 | 13.4 | 0.4 |
| 0 7 0 | 1.4285 | 65.26 | 2 | 276.3 | 11.2 | 139.7 | 41.0 |
| −3 2 2 | 1.4187 | 65.77 | 2 | 233.9 | 7.9 | 43.8 | 4.0 |
| 1 −7 2 | 1.4158 | 65.93 | 2 | 51.8 | 0.4 | 40.2 | 3.3 |
| 2 5 −4 | 1.4113 | 66.16 | 2 | 115.1 | 1.9 | 40.9 | 3.4 |
| −2 5 2 | 1.4105 | 66.20 | 2 | 56.5 | 0.5 | 31.0 | 2.0 |
| 3 −3 2 | 1.4057 | 66.46 | 2 | 237.7 | 7.9 | 48.7 | 4.9 |
| 0 5 4 | 1.4051 | 66.49 | 2 | 58.4 | 0.5 | 39.1 | 3.1 |
| 2 1 −6 | 1.3965 | 66.95 | 2 | 39.6 | 0.2 | 35.4 | 2.5 |
| 1 6 2 | 1.3930 | 67.15 | 2 | 68.9 | 0.7 | 55.8 | 6.3 |
| 1 7 −2 | 1.3920 | 67.20 | 2 | 53.8 | 0.4 | 38.2 | 2.9 |
| 2 2 −6 | 1.3913 | 67.23 | 2 | 66.3 | 0.6 | 49.5 | 4.9 |
| 3 3 −2 | 1.3855 | 67.56 | 2 | 95.4 | 1.2 | 40.4 | 3.3 |
| 3 2 2 | 1.3767 | 68.05 | 2 | 102.9 | 1.4 | 56.5 | 6.3 |
| 2 −2 6 | 1.3742 | 68.18 | 2 | 60.7 | 0.5 | 34.7 | 2.4 |
| 2 −1 6 | 1.3713 | 68.35 | 2 | 43.0 | 0.2 | 42.8 | 3.6 |
| −1 5 4 | 1.3600 | 69.00 | 2 | 204.1 | 5.4 | 8.8 | 0.1 |
| −3 3 2 | 1.3460 | 69.82 | 2 | 30.8 | 0.1 | 82.6 | 13.1 |
| 1 −7 4 | 1.3458 | 69.83 | 2 | 200.8 | 5.1 | 12.2 | 0.3 |

### Limits

Texture, absorption, anomalous scattering and diffuse scattering are left out. The neutron pattern is the nuclei's alone, with no magnetic lines. No separate long-range electric term is added to the phonons, so the splitting of longitudinal from transverse optical modes is missing at Γ and rough near it. Fluorescence from Mn would raise the background at this wavelength (copper Kα₁).

## Local structure and the atoms' vibrations of polymorph S65

The phonons here are calculated in the learned interatomic potential that was used for the structure search.

Total scattering and X-ray absorption fine structure see distances between atoms, blurred by vibration. Neighbours tend to move together, so the blur is less than their separate motions would give. For two atoms joined by the unit vector d, the mean square relative displacement is σ² = d·U₁·d + d·U₂·d − 2⟨(d·u₁)(d·u₂)⟩, where U is an atom's own mean square displacement and the last term is summed over all the phonons with their phases.

### Polymorph S65

The phonons are the learned potential's, from a supercell of 3440 atoms and a mesh of 12×6×6 wave vectors. Distances are those of its static structure, with no thermal expansion.

#### Near contacts

Each row is a set of contacts that symmetry makes equal, in the first shell of its two elements. Two elements are listed if their shortest distance is within 1.25 times the larger of their nearest-neighbour distances. A shell ends at the widest gap in their distances that begins within 1.35 times the shortest. σ² is in Å². The last column is the share of the two atoms' separate motion at 300 K that their moving together removes.

| Pair | Length (Å) | In the primitive cell | σ² at 20 K | σ² at 100 K | σ² at 200 K | σ² at 300 K | σ² at 450 K | σ² at 600 K | Correlation |
| --- | --- | --- | --- | --- | --- | --- | --- | --- | --- |
| V–O | 1.660 | 1 | 0.0016 | 0.0016 | 0.0016 | 0.0017 | 0.0018 | 0.0021 | 83% |
| V–O | 1.663 | 1 | 0.0016 | 0.0016 | 0.0016 | 0.0017 | 0.0018 | 0.0021 | 83% |
| V–O | 1.893 | 1 | 0.0023 | 0.0023 | 0.0025 | 0.0029 | 0.0035 | 0.0043 | 66% |
| V–O | 1.913 | 1 | 0.0024 | 0.0024 | 0.0026 | 0.0029 | 0.0036 | 0.0044 | 66% |
| V–O | 1.917 | 1 | 0.0024 | 0.0024 | 0.0027 | 0.0031 | 0.0039 | 0.0048 | 63% |
| V–O | 1.932 | 1 | 0.0024 | 0.0025 | 0.0026 | 0.0030 | 0.0037 | 0.0045 | 64% |
| V–O | 1.963 | 1 | 0.0026 | 0.0027 | 0.0029 | 0.0033 | 0.0042 | 0.0052 | 63% |
| V–O | 1.977 | 1 | 0.0027 | 0.0027 | 0.0030 | 0.0034 | 0.0044 | 0.0054 | 62% |
| V–O | 1.980 | 1 | 0.0029 | 0.0029 | 0.0032 | 0.0037 | 0.0048 | 0.0060 | 62% |
| V–O | 2.001 | 1 | 0.0030 | 0.0030 | 0.0034 | 0.0040 | 0.0051 | 0.0064 | 59% |
| Mn–O | 1.888 | 1 | 0.0026 | 0.0026 | 0.0028 | 0.0032 | 0.0040 | 0.0050 | 62% |
| Mn–O | 1.894 | 1 | 0.0026 | 0.0026 | 0.0028 | 0.0032 | 0.0041 | 0.0050 | 62% |
| Mn–O | 1.934 | 1 | 0.0029 | 0.0030 | 0.0033 | 0.0040 | 0.0051 | 0.0065 | 59% |
| Mn–O | 1.966 | 1 | 0.0032 | 0.0034 | 0.0039 | 0.0048 | 0.0064 | 0.0082 | 53% |
| Mn–O | 1.975 | 1 | 0.0027 | 0.0028 | 0.0032 | 0.0039 | 0.0051 | 0.0064 | 49% |
| Mn–O | 2.006 | 1 | 0.0028 | 0.0029 | 0.0034 | 0.0041 | 0.0053 | 0.0067 | 47% |
| Mn–O | 2.023 | 1 | 0.0028 | 0.0028 | 0.0032 | 0.0039 | 0.0051 | 0.0064 | 61% |
| Mn–O | 2.024 | 1 | 0.0030 | 0.0032 | 0.0039 | 0.0048 | 0.0065 | 0.0082 | 41% |
| Mn–O | 2.026 | 1 | 0.0030 | 0.0032 | 0.0038 | 0.0047 | 0.0063 | 0.0080 | 43% |
| Mn–O | 2.037 | 1 | 0.0027 | 0.0028 | 0.0032 | 0.0038 | 0.0049 | 0.0062 | 59% |
| Mn–O | 2.047 | 1 | 0.0029 | 0.0030 | 0.0035 | 0.0043 | 0.0057 | 0.0072 | 59% |
| Mn–O | 2.061 | 1 | 0.0029 | 0.0030 | 0.0036 | 0.0044 | 0.0058 | 0.0074 | 58% |
| Mn–O | 2.064 | 1 | 0.0030 | 0.0031 | 0.0037 | 0.0045 | 0.0060 | 0.0076 | 55% |
| Mn–O | 2.065 | 1 | 0.0029 | 0.0030 | 0.0035 | 0.0043 | 0.0057 | 0.0072 | 56% |
| Mn–O | 2.080 | 1 | 0.0031 | 0.0033 | 0.0040 | 0.0049 | 0.0066 | 0.0084 | 51% |
| Mn–O | 2.087 | 1 | 0.0029 | 0.0031 | 0.0037 | 0.0045 | 0.0060 | 0.0076 | 50% |
| Mn–O | 2.092 | 1 | 0.0032 | 0.0034 | 0.0043 | 0.0054 | 0.0073 | 0.0094 | 57% |
| Mn–O | 2.101 | 1 | 0.0032 | 0.0033 | 0.0039 | 0.0048 | 0.0064 | 0.0081 | 47% |
| Mn–O | 2.101 | 1 | 0.0031 | 0.0032 | 0.0037 | 0.0045 | 0.0059 | 0.0075 | 49% |
| Mn–O | 2.109 | 1 | 0.0034 | 0.0036 | 0.0043 | 0.0054 | 0.0072 | 0.0092 | 49% |
| Mn–O | 2.117 | 1 | 0.0033 | 0.0036 | 0.0045 | 0.0057 | 0.0078 | 0.0100 | 52% |
| Mn–O | 2.125 | 1 | 0.0033 | 0.0034 | 0.0041 | 0.0051 | 0.0068 | 0.0087 | 42% |
| Mn–O | 2.138 | 1 | 0.0038 | 0.0040 | 0.0049 | 0.0062 | 0.0085 | 0.0109 | 46% |
| Mn–O | 2.159 | 1 | 0.0034 | 0.0035 | 0.0042 | 0.0053 | 0.0071 | 0.0090 | 43% |
| Mn–O | 2.194 | 1 | 0.0041 | 0.0045 | 0.0059 | 0.0077 | 0.0107 | 0.0139 | 41% |
| Mn–O | 2.195 | 1 | 0.0041 | 0.0046 | 0.0062 | 0.0083 | 0.0116 | 0.0150 | 37% |
| Mn–O | 2.197 | 1 | 0.0040 | 0.0044 | 0.0056 | 0.0073 | 0.0102 | 0.0132 | 36% |
| Mn–O | 2.217 | 1 | 0.0045 | 0.0052 | 0.0074 | 0.0100 | 0.0142 | 0.0186 | 35% |
| Mn–O | 2.223 | 1 | 0.0044 | 0.0048 | 0.0063 | 0.0083 | 0.0116 | 0.0151 | 33% |
| Mn–O | 2.247 | 1 | 0.0048 | 0.0056 | 0.0080 | 0.0108 | 0.0154 | 0.0201 | 30% |
| Mn–O | 2.275 | 1 | 0.0053 | 0.0063 | 0.0091 | 0.0125 | 0.0179 | 0.0234 | 20% |
| Mn–O | 2.348 | 1 | 0.0060 | 0.0077 | 0.0119 | 0.0166 | 0.0241 | 0.0317 | 3% |
| Sb–O | 1.920 | 1 | 0.0018 | 0.0018 | 0.0019 | 0.0021 | 0.0026 | 0.0031 | 73% |
| Sb–O | 1.921 | 1 | 0.0018 | 0.0018 | 0.0019 | 0.0020 | 0.0024 | 0.0029 | 70% |
| Sb–O | 1.924 | 1 | 0.0018 | 0.0018 | 0.0019 | 0.0020 | 0.0024 | 0.0029 | 70% |
| Sb–O | 1.930 | 1 | 0.0018 | 0.0018 | 0.0019 | 0.0021 | 0.0025 | 0.0030 | 69% |
| Sb–O | 1.935 | 1 | 0.0019 | 0.0019 | 0.0020 | 0.0022 | 0.0027 | 0.0033 | 72% |
| Sb–O | 1.937 | 1 | 0.0018 | 0.0018 | 0.0019 | 0.0021 | 0.0026 | 0.0031 | 70% |
| Sb–O | 1.938 | 1 | 0.0019 | 0.0019 | 0.0020 | 0.0022 | 0.0027 | 0.0033 | 72% |
| Sb–O | 1.941 | 1 | 0.0019 | 0.0019 | 0.0020 | 0.0022 | 0.0026 | 0.0031 | 73% |
| Sb–O | 1.944 | 1 | 0.0020 | 0.0020 | 0.0021 | 0.0023 | 0.0028 | 0.0034 | 69% |
| Sb–O | 1.946 | 1 | 0.0019 | 0.0019 | 0.0020 | 0.0022 | 0.0026 | 0.0032 | 72% |
| Sb–O | 1.948 | 1 | 0.0020 | 0.0020 | 0.0021 | 0.0023 | 0.0029 | 0.0035 | 72% |
| Sb–O | 1.952 | 1 | 0.0019 | 0.0019 | 0.0020 | 0.0022 | 0.0027 | 0.0032 | 72% |
| Sb–O | 1.956 | 1 | 0.0020 | 0.0020 | 0.0021 | 0.0024 | 0.0029 | 0.0035 | 69% |
| Sb–O | 1.957 | 1 | 0.0019 | 0.0019 | 0.0020 | 0.0022 | 0.0027 | 0.0033 | 72% |
| Sb–O | 1.958 | 1 | 0.0020 | 0.0020 | 0.0021 | 0.0023 | 0.0029 | 0.0035 | 69% |
| Sb–O | 1.961 | 1 | 0.0019 | 0.0020 | 0.0021 | 0.0023 | 0.0028 | 0.0034 | 69% |
| Sb–O | 1.961 | 1 | 0.0020 | 0.0020 | 0.0021 | 0.0023 | 0.0028 | 0.0034 | 70% |
| Sb–O | 1.963 | 1 | 0.0020 | 0.0020 | 0.0021 | 0.0024 | 0.0029 | 0.0035 | 71% |
| Sb–O | 1.970 | 1 | 0.0020 | 0.0020 | 0.0021 | 0.0024 | 0.0029 | 0.0035 | 69% |
| Sb–O | 1.973 | 1 | 0.0020 | 0.0020 | 0.0021 | 0.0024 | 0.0029 | 0.0035 | 71% |
| Sb–O | 1.985 | 1 | 0.0021 | 0.0021 | 0.0023 | 0.0026 | 0.0032 | 0.0039 | 65% |
| Sb–O | 1.989 | 1 | 0.0021 | 0.0021 | 0.0023 | 0.0026 | 0.0032 | 0.0039 | 64% |
| Sb–O | 1.996 | 1 | 0.0021 | 0.0021 | 0.0023 | 0.0026 | 0.0032 | 0.0039 | 64% |
| Sb–O | 1.996 | 1 | 0.0020 | 0.0021 | 0.0022 | 0.0025 | 0.0032 | 0.0039 | 65% |
| Sb–O | 2.003 | 1 | 0.0021 | 0.0021 | 0.0023 | 0.0027 | 0.0033 | 0.0041 | 65% |
| Sb–O | 2.008 | 1 | 0.0021 | 0.0022 | 0.0023 | 0.0027 | 0.0033 | 0.0041 | 63% |
| Sb–O | 2.008 | 1 | 0.0021 | 0.0022 | 0.0024 | 0.0027 | 0.0034 | 0.0042 | 65% |
| Sb–O | 2.014 | 1 | 0.0022 | 0.0022 | 0.0024 | 0.0028 | 0.0035 | 0.0044 | 64% |
| Sb–O | 2.023 | 1 | 0.0023 | 0.0023 | 0.0025 | 0.0029 | 0.0036 | 0.0045 | 63% |
| Sb–O | 2.023 | 1 | 0.0023 | 0.0023 | 0.0025 | 0.0029 | 0.0037 | 0.0046 | 60% |
| Sb–O | 2.029 | 1 | 0.0023 | 0.0024 | 0.0026 | 0.0030 | 0.0038 | 0.0047 | 60% |
| Sb–O | 2.031 | 1 | 0.0023 | 0.0023 | 0.0025 | 0.0029 | 0.0037 | 0.0046 | 60% |
| Sb–O | 2.038 | 1 | 0.0022 | 0.0023 | 0.0026 | 0.0030 | 0.0038 | 0.0048 | 58% |
| Sb–O | 2.052 | 1 | 0.0023 | 0.0024 | 0.0027 | 0.0031 | 0.0041 | 0.0051 | 57% |
| Sb–O | 2.055 | 1 | 0.0024 | 0.0025 | 0.0028 | 0.0033 | 0.0043 | 0.0054 | 56% |
| Sb–O | 2.111 | 1 | 0.0027 | 0.0029 | 0.0034 | 0.0042 | 0.0056 | 0.0071 | 48% |

Where a shell is narrow, a measurement sees its thermal σ² and the static variance of its lengths added together. By kind, and split at any gap of over 0.2 Å, these are:

| Pair | Contacts in the primitive cell | Mean length (Å) | Static variance (Å²) | Thermal σ² at 20 K (Å²) | At 300 K | Range of lengths (Å) | Range of σ² at 300 K |
| --- | --- | --- | --- | --- | --- | --- | --- |
| V–O from 1.66 Å | 2 | 1.661 | 0.0000 | 0.0016 | 0.0017 | 1.660 to 1.663 | 0.0017 to 0.0017 |
| V–O from 1.89 Å | 8 | 1.947 | 0.0013 | 0.0026 | 0.0033 | 1.893 to 2.001 | 0.0029 to 0.0040 |
| Mn–O | 32 | 2.094 | 0.0113 | 0.0034 | 0.0060 | 1.888 to 2.348 | 0.0032 to 0.0166 |
| Sb–O | 36 | 1.980 | 0.0020 | 0.0021 | 0.0025 | 1.920 to 2.111 | 0.0020 to 0.0042 |

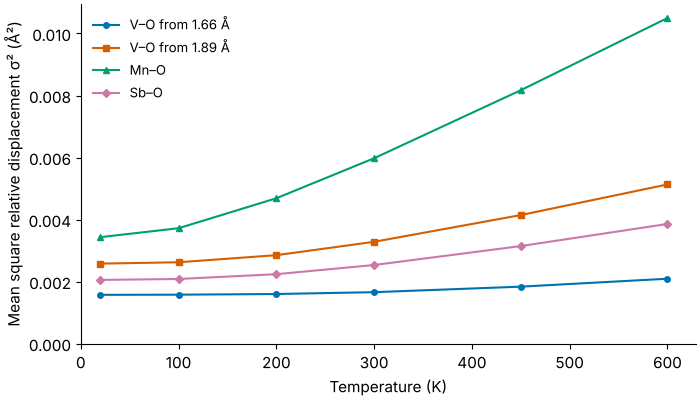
The mean σ² of each kind of near contact in S65. A stiff bond has a small value that rises slowly.

#### Pair distribution

Every pair within 13.5 Å adds a Gaussian of variance σ² at its distance. With ρᵢⱼ(r) the pairs of two elements per Å and per atom, each counted from both of its atoms, ρ the atoms per Å³ and w an element's weight, G(r) = Σ wᵢ·wⱼ·ρᵢⱼ(r)/(⟨w⟩²·r) − 4πr·ρ. Here ρ = 1/11.921. For X-rays w is taken as the atomic number, and for neutrons it is the natural element's scattering length in pymatgen's table. That length is negative for Mn and V, whose pairs with the other elements give negative peaks. At 300 K, in 1/Å²:

| r (Å) | X-rays | neutrons |
| --- | --- | --- |
| 1.20 | −1.26 | −1.26 |
| 1.30 | −1.37 | −1.37 |
| 1.40 | −1.48 | −1.48 |
| 1.50 | −1.58 | −1.58 |
| 1.60 | −1.57 | −1.71 |
| 1.70 | −1.57 | −1.85 |
| 1.80 | −1.67 | −2.00 |
| 1.90 | 3.14 | 2.79 |
| 2.00 | 5.93 | 4.66 |
| 2.10 | 0.74 | −3.50 |
| 2.20 | −1.38 | −3.96 |
| 2.30 | −2.08 | −3.14 |
| 2.40 | −2.39 | −2.51 |
| 2.50 | −2.39 | −0.47 |
| 2.60 | −2.38 | 0.83 |
| 2.70 | −2.22 | 3.45 |
| 2.80 | −1.77 | 7.34 |
| 2.90 | −0.66 | 8.15 |
| 3.00 | −0.66 | 4.58 |
| 3.10 | 3.13 | 1.59 |
| 3.20 | −1.11 | −0.63 |
| 3.30 | −2.10 | −2.14 |
| 3.40 | −0.52 | −3.48 |
| 3.50 | 3.84 | −4.35 |
| 3.60 | 9.27 | −3.97 |
| 3.70 | 4.86 | −3.27 |
| 3.80 | 0.43 | −2.04 |
| 3.90 | −0.63 | 0.49 |
| 4.00 | −1.11 | 1.09 |
| 4.10 | −2.13 | −0.56 |
| 4.20 | −2.78 | −1.69 |
| 4.30 | −2.25 | −2.67 |
| 4.40 | −0.83 | −2.85 |
| 4.50 | 0.08 | −2.48 |
| 4.60 | 1.87 | −0.09 |
| 4.70 | 2.01 | 1.37 |
| 4.80 | −1.07 | 1.09 |
| 4.90 | −2.20 | 1.90 |
| 5.00 | −1.22 | 4.49 |
| 5.10 | 0.48 | 6.46 |
| 5.20 | −0.55 | 4.54 |
| 5.30 | −1.89 | 1.33 |
| 5.40 | −0.50 | 0.14 |
| 5.50 | 1.77 | 0.06 |
| 5.60 | 3.01 | 0.70 |
| 5.70 | 1.60 | 1.09 |
| 5.80 | 0.22 | 0.33 |
| 5.90 | −0.52 | −0.93 |
| 6.00 | −0.90 | −1.75 |
| 6.10 | −0.16 | −2.57 |
| 6.20 | 1.19 | −2.91 |
| 6.30 | 1.67 | −2.42 |
| 6.40 | −0.93 | −2.79 |
| 6.50 | −2.53 | −3.16 |
| 6.60 | −2.62 | −2.55 |
| 6.70 | −1.85 | −0.71 |
| 6.80 | −0.05 | 2.14 |
| 6.90 | 1.29 | 3.44 |
| 7.00 | 1.75 | 2.50 |
| 7.10 | 0.32 | 0.64 |
| 7.20 | −0.20 | −0.22 |
| 7.30 | 0.07 | 0.50 |
| 7.40 | 1.43 | 1.84 |
| 7.50 | 2.82 | 3.48 |
| 7.60 | 1.53 | 4.27 |
| 7.70 | −0.85 | 3.44 |
| 7.80 | −0.84 | 1.13 |
| 7.90 | 0.31 | −1.78 |
| 8.00 | 0.35 | −3.63 |

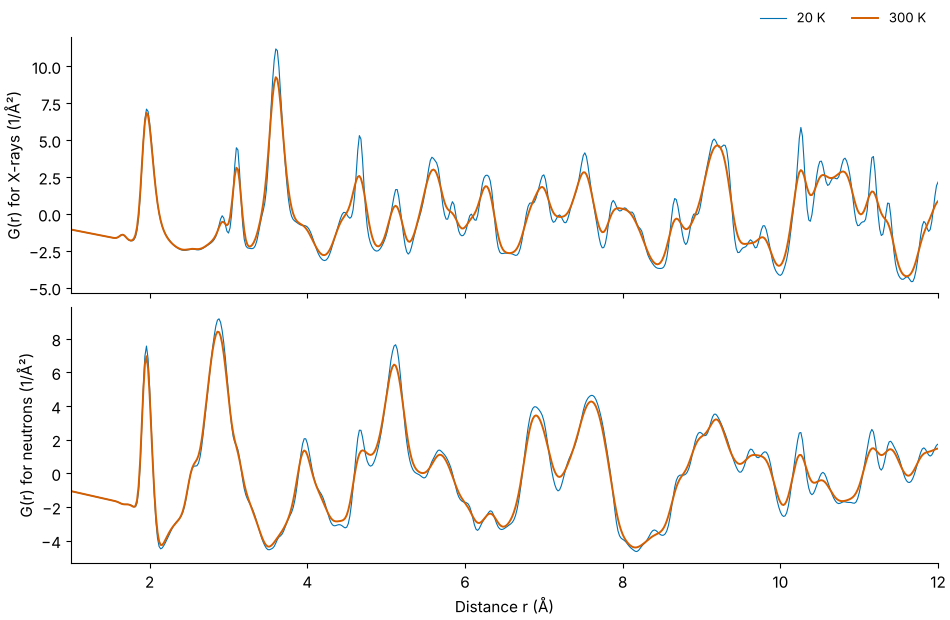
The reduced pair distribution function of S65 at 20 and 300 K, weighted for X-rays and for neutrons. The peaks' widths come from harmonic vibration alone, with no instrument's blur.

#### Kinetic energies and isotopes

An atom's kinetic energy K is half of its share of every mode's energy, and its mean force constant is its mass times its mean square angular frequency. K exceeds the classical 3kT/2 by an amount that, when hot, goes as the force constant over the mass, so among one element's sites the stiffest draws the heavy isotopes most. Modes too soft to count elsewhere are given their classical energy here. For a nominal isotope one unit heavier than the element's mean mass m, whether or not it has one, ln β = (K/kT − 3/2)/(m + 1), to first order in the mass. For the first site below at 300 K that is (57.791/25.852 − 1.5)/(16.00 + 1) = 43.27×10⁻³. Between two phases at equilibrium the difference of their 1000 ln β is the vibrational part of the fractionation, per thousand. In the heaviest elements the nucleus's size matters more.

| Element | Atoms | Nearest neighbour (Å) | K at 20 K (meV) | K at 300 K | K at 600 K | Force constant (N/m) | 1000 ln β at 300 K | At 600 K |
| --- | --- | --- | --- | --- | --- | --- | --- | --- |
| O | 1 | 1.961 | 47.116 | 57.791 | 88.007 | 275 | 43.27 | 11.89 |
| O | 1 | 1.970 | 45.556 | 56.689 | 87.357 | 257 | 40.76 | 11.15 |
| O | 1 | 1.913 | 43.780 | 55.885 | 86.921 | 246 | 38.93 | 10.65 |
| O | 1 | 1.893 | 41.134 | 54.741 | 86.425 | 235 | 36.32 | 10.09 |
| O | 1 | 1.946 | 42.485 | 54.783 | 86.265 | 228 | 36.42 | 9.91 |
| O | 1 | 1.921 | 45.233 | 56.813 | 87.523 | 263 | 41.04 | 11.34 |
| O | 1 | 1.937 | 45.814 | 57.143 | 87.701 | 268 | 41.79 | 11.54 |
| O | 1 | 1.948 | 40.965 | 53.799 | 85.704 | 213 | 34.18 | 9.27 |
| O | 1 | 1.660 | 41.786 | 55.999 | 87.401 | 264 | 39.19 | 11.20 |
| O | 1 | 1.975 | 44.458 | 55.723 | 86.780 | 242 | 38.56 | 10.49 |
| O | 1 | 1.985 | 45.116 | 56.166 | 87.028 | 248 | 39.57 | 10.78 |
| O | 1 | 1.934 | 44.043 | 55.880 | 86.917 | 246 | 38.92 | 10.65 |
| O | 1 | 1.888 | 45.168 | 56.415 | 87.193 | 253 | 40.13 | 10.96 |
| O | 1 | 1.973 | 47.233 | 57.756 | 87.963 | 274 | 43.18 | 11.84 |
| O | 1 | 1.957 | 46.456 | 57.422 | 87.801 | 270 | 42.42 | 11.66 |
| O | 1 | 1.932 | 44.049 | 56.167 | 87.098 | 251 | 39.57 | 10.86 |
| O | 1 | 1.917 | 40.484 | 54.475 | 86.290 | 231 | 35.72 | 9.94 |
| O | 1 | 1.956 | 41.326 | 53.966 | 85.790 | 215 | 34.56 | 9.37 |
| O | 1 | 1.930 | 45.751 | 57.258 | 87.793 | 270 | 42.05 | 11.65 |
| O | 1 | 1.924 | 45.500 | 57.010 | 87.638 | 266 | 41.49 | 11.47 |
| O | 1 | 1.941 | 42.183 | 54.656 | 86.204 | 227 | 36.13 | 9.84 |
| O | 1 | 1.663 | 41.746 | 55.863 | 87.295 | 261 | 38.88 | 11.08 |
| O | 1 | 2.006 | 45.639 | 56.481 | 87.204 | 253 | 40.28 | 10.98 |
| O | 1 | 2.014 | 45.143 | 56.176 | 87.031 | 248 | 39.59 | 10.78 |
| O | 1 | 1.944 | 42.017 | 54.537 | 86.140 | 225 | 35.86 | 9.77 |
| O | 1 | 1.894 | 44.973 | 56.174 | 87.030 | 248 | 39.58 | 10.78 |
| V | 1 | 1.663 | 34.159 | 50.727 | 84.143 | 554 | 8.90 | 2.45 |
| V | 1 | 1.660 | 34.302 | 50.815 | 84.198 | 559 | 8.96 | 2.47 |
| Mn | 1 | 1.888 | 26.270 | 45.476 | 81.063 | 311 | 4.63 | 1.21 |
| Mn | 1 | 2.023 | 18.095 | 42.053 | 79.242 | 149 | 2.26 | 0.58 |
| Mn | 1 | 2.065 | 17.511 | 41.836 | 79.127 | 138 | 2.11 | 0.54 |
| Mn | 1 | 1.894 | 26.492 | 45.556 | 81.104 | 314 | 4.69 | 1.23 |
| Mn | 1 | 2.064 | 17.435 | 41.733 | 79.069 | 133 | 2.04 | 0.52 |
| Mn | 1 | 2.037 | 18.479 | 42.211 | 79.327 | 156 | 2.37 | 0.61 |
| Sb | 1 | 1.938 | 22.650 | 44.706 | 80.712 | 624 | 1.87 | 0.50 |
| Sb | 1 | 1.920 | 21.954 | 44.248 | 80.452 | 572 | 1.72 | 0.46 |
| Sb | 1 | 1.930 | 22.605 | 44.388 | 80.522 | 585 | 1.77 | 0.47 |
| Sb | 1 | 1.935 | 22.055 | 44.250 | 80.450 | 571 | 1.72 | 0.46 |
| Sb | 1 | 1.941 | 22.772 | 44.787 | 80.755 | 633 | 1.89 | 0.50 |
| Sb | 1 | 1.921 | 22.691 | 44.417 | 80.540 | 589 | 1.78 | 0.47 |

### Limits

The motion is harmonic, so the peaks are symmetric. These values have no error bar of their own. The potential has no spins, so magnetic order, its heat capacity and its coupling to the lattice are left out. No separate long-range electric term is added to the phonons, so the splitting of longitudinal from transverse optical modes is missing at Γ and rough near it.

## Carrier masses of Mn3VSb3O13 (S65)

The bands are VASP's, in r²SCAN, with a Hubbard U where the polymorph has one.

The values are those of state S36, which stands for the polymorph. The share of S36 includes that of S65, which relaxed to nearly the same energy, volume and gap.

### The bands

The cell, in Å, is the one relaxed in r²SCAN+rVV10, with 40 atoms. Tensors below are in its Cartesian frame, directions in square brackets are the nearest short multiples of its vectors, within 8°, and k-points are fractions of its reciprocal vectors.

```
    4.6496    -0.0183    -0.0894
    0.3425    10.2857    -0.0027
    0.0060     2.5230    10.0047
```

The density was found in r²SCAN+U without spin–orbit coupling, in VASP, with plane waves to 500 eV on a 6×3×3 mesh. rVV10, which serves the forces, is left out. U − J is 2.2 eV on V d, as fixed by matching HSE06's moment in this compound; 1.7 eV on Mn d, as fixed by matching HSE06's moment in this compound. The moments were started parallel, as in the lowest of the calculated orders, and the cell ended with 30.0 μB. That state is kept at every temperature. That parts the two spins' edges by over 1.2 eV for holes and 544 meV for electrons. Once heat disorders the moments both spins would count alike, which can double a band's effective density of states and add up to (k/e) ln 2 to the size of its Seebeck coefficient.

VASP printed these iterations, with the energy, its change and the residuals:

```
       N       E                     dE             d eps       ncg     rms          rms(c)
DAV:   1     0.117462020051E+05    0.11746E+05   -0.84512E+04 47000   0.126E+04
DAV:   2     0.474449796657E+04   -0.70017E+04   -0.60264E+04 38665   0.252E+03
DAV:   3     0.918040113303E+03   -0.38265E+04   -0.35835E+04 44290   0.946E+02
DAV:   4    -0.208041431710E+03   -0.11261E+04   -0.10170E+04 51790   0.677E+02
DAV:   5    -0.532649126107E+03   -0.32461E+03   -0.30211E+03 49850   0.505E+02
DAV:   6    -0.639859631552E+03   -0.10721E+03   -0.10226E+03 51700   0.266E+02    0.833E+01
DAV:   7    -0.503600189586E+03    0.13626E+03   -0.39741E+02 50230   0.197E+02    0.544E+01
DAV:   8    -0.503849301146E+03   -0.24911E+00   -0.17277E+02 52140   0.121E+02    0.429E+01
DAV:   9    -0.503938082148E+03   -0.88781E-01   -0.70701E+01 52600   0.779E+01    0.344E+01
DAV:  10    -0.505737347849E+03   -0.17993E+01   -0.42288E+01 52270   0.626E+01    0.232E+01
DAV:  11    -0.507759113608E+03   -0.20218E+01   -0.11551E+01 47670   0.483E+01    0.161E+01
DAV:  12    -0.508132673181E+03   -0.37356E+00   -0.77615E+00 52540   0.272E+01    0.680E+00
DAV:  13    -0.508379969514E+03   -0.24730E+00   -0.21750E+00 51920   0.207E+01    0.532E+00
DAV:  14    -0.508501485296E+03   -0.12152E+00   -0.11624E+00 52060   0.127E+01    0.224E+00
DAV:  15    -0.508521157368E+03   -0.19672E-01   -0.39056E-01 48230   0.952E+00    0.235E+00
DAV:  16    -0.508545447109E+03   -0.24290E-01   -0.18300E-01 52580   0.388E+00    0.147E+00
DAV:  17    -0.508549465661E+03   -0.40186E-02   -0.46559E-02 50050   0.351E+00    0.544E-01
DAV:  18    -0.508554479014E+03   -0.50134E-02   -0.35175E-02 52640   0.147E+00    0.275E-01
DAV:  19    -0.508555709466E+03   -0.12305E-02   -0.10492E-02 48380   0.944E-01    0.192E-01
DAV:  20    -0.508556085690E+03   -0.37622E-03   -0.36892E-03 41080   0.467E-01    0.130E-01
DAV:  21    -0.508556261706E+03   -0.17602E-03   -0.13831E-03 31620   0.349E-01    0.582E-02
DAV:  22    -0.508556396816E+03   -0.13511E-03   -0.61344E-04 28560   0.290E-01    0.319E-02
DAV:  23    -0.508556455353E+03   -0.58537E-04   -0.21725E-04 24420   0.226E-01    0.127E-02
DAV:  24    -0.508556470383E+03   -0.15030E-04   -0.16442E-04 24610   0.141E-01    0.156E-02
DAV:  25    -0.508556479453E+03   -0.90700E-05   -0.80381E-05 23270   0.153E-01    0.967E-03
DAV:  26    -0.508556481197E+03   -0.17446E-05   -0.57750E-05 23240   0.108E-01
   1 F= -.50855648E+03 E0= -.50855648E+03  d E =-.913251E-12  mag=    30.0002
```

Transport needs the bands' slopes within a few kT of each edge, which a uniform mesh smooths over where a valley is narrow. So the levels were found on a 10×4×4 mesh. No band bends sharply enough near an edge to need a finer spacing there. The mesh has 84 distinct k-points. 10 valence and 6 conduction levels come within 1.2 eV of the edges, and BoltzTraP2 fitted each by a Fourier series that reaches 86 Å in real space. The density, the levels and the fit took 5062 s on 60 CPUs (AMD EPYC).

These are the levels in eV that VASP returned at those k-points, beginning with the nearest to either edge. V1 is the highest valence level and C1 the lowest conduction level.

| k | V3 | V2 | V1 | C1 | C2 | C3 |
| --- | --- | --- | --- | --- | --- | --- |
| (0, 0, 0) | 5.1116 | 5.4626 | 5.5610 | 6.4360 | 6.5543 | 6.9066 |
| (0.2, 0.5, 0.25) | 5.1201 | 5.3889 | 5.5048 | 6.3944 | 6.5920 | 7.3843 |
| (0.2, −0.25, 0.25) | 5.1535 | 5.3956 | 5.4921 | 6.3953 | 6.5940 | 7.4400 |
| (0, 0.25, 0) | 5.1855 | 5.4418 | 5.5487 | 6.4309 | 6.5660 | 6.9890 |
| (0.2, −0.25, 0.5) | 5.1355 | 5.4066 | 5.4843 | 6.4041 | 6.5913 | 7.4930 |
| (0.1, 0.5, 0.5) | 5.1310 | 5.4023 | 5.4788 | 6.4054 | 6.5882 | 7.4068 |
| (0.1, −0.25, 0.5) | 5.1478 | 5.3969 | 5.4759 | 6.4094 | 6.5832 | 7.4256 |
| (0.3, −0.25, 0.25) | 5.1043 | 5.3368 | 5.5017 | 6.4124 | 6.5977 | 7.5197 |
| (0.1, 0.25, 0) | 5.1205 | 5.4461 | 5.5363 | 6.4402 | 6.5539 | 7.0765 |
| (0.1, 0, 0) | 5.1312 | 5.4457 | 5.5359 | 6.4419 | 6.5538 | 7.0392 |
| (0, 0.5, 0) | 5.2444 | 5.4172 | 5.5349 | 6.4234 | 6.5764 | 7.0678 |
| (0.1, 0.5, 0.25) | 5.1560 | 5.4221 | 5.4936 | 6.4155 | 6.5621 | 7.2651 |
| (0.2, 0.5, 0.5) | 5.1303 | 5.4067 | 5.4663 | 6.4163 | 6.5937 | 7.4667 |
| (0.1, −0.25, −0.25) | 5.1445 | 5.4075 | 5.5161 | 6.4179 | 6.5762 | 7.2569 |
| (0.2, 0, 0.25) | 5.2063 | 5.3933 | 5.4708 | 6.4207 | 6.6039 | 7.4220 |
| (0.2, 0.25, 0.25) | 5.1697 | 5.3846 | 5.4848 | 6.4209 | 6.5999 | 7.3594 |
| (0.1, 0.5, −0.25) | 5.1683 | 5.4062 | 5.5021 | 6.4215 | 6.5885 | 7.2620 |
| (0.3, −0.25, 0) | 5.1052 | 5.3085 | 5.5034 | 6.4243 | 6.5975 | 7.5047 |
| (0.1, 0.25, 0.25) | 5.1311 | 5.4381 | 5.5039 | 6.4247 | 6.5723 | 7.2038 |
| (0.3, 0.5, 0.25) | 5.1091 | 5.3140 | 5.4829 | 6.4248 | 6.5838 | 7.4762 |
| (0.1, −0.25, 0.25) | 5.2346 | 5.4123 | 5.4777 | 6.4258 | 6.5655 | 7.2778 |
| (0, 0.5, 0.25) | 5.2091 | 5.4043 | 5.5001 | 6.4264 | 6.5659 | 7.1969 |
| (0.3, 0.5, 0) | 5.1265 | 5.2962 | 5.5066 | 6.4266 | 6.5842 | 7.4526 |
| (0.2, 0.5, 0) | 5.1077 | 5.3851 | 5.5081 | 6.4276 | 6.5694 | 7.3341 |
| (0.2, 0, 0.5) | 5.2112 | 5.4029 | 5.4655 | 6.4282 | 6.6032 | 7.4722 |
| (0, 0.5, 0.5) | 5.1524 | 5.3907 | 5.4649 | 6.4284 | 6.5606 | 7.3797 |
| (0.1, 0.25, 0.5) | 5.1316 | 5.4252 | 5.4704 | 6.4288 | 6.5995 | 7.3881 |
| (0.1, −0.25, 0) | 5.2007 | 5.4234 | 5.5198 | 6.4369 | 6.5566 | 7.1414 |
| (0, 0.25, 0.25) | 5.1392 | 5.4328 | 5.5173 | 6.4305 | 6.5610 | 7.1298 |
| (0, 0, 0.25) | 5.1456 | 5.4527 | 5.5184 | 6.4420 | 6.5749 | 7.0716 |
| (0.1, 0, −0.25) | 5.1376 | 5.4342 | 5.5180 | 6.4362 | 6.5791 | 7.1738 |
| (0.1, 0.5, 0) | 5.1737 | 5.4271 | 5.5179 | 6.4375 | 6.5563 | 7.1610 |
| (0.2, −0.25, 0) | 5.1242 | 5.4031 | 5.4847 | 6.4314 | 6.5682 | 7.3848 |
| (0.1, 0, 0.5) | 5.1622 | 5.4215 | 5.4694 | 6.4320 | 6.5956 | 7.4019 |
| (0.3, 0, 0.25) | 5.1328 | 5.3468 | 5.4792 | 6.4327 | 6.6159 | 7.5169 |
| (0.1, 0, 0.25) | 5.2073 | 5.4320 | 5.4884 | 6.4368 | 6.5780 | 7.2036 |
| (0, 0.25, 0.5) | 5.1452 | 5.4163 | 5.4701 | 6.4373 | 6.5708 | 7.3741 |
| (0, 0.25, −0.25) | 5.2122 | 5.4276 | 5.5015 | 6.4374 | 6.5778 | 7.1518 |
| (0.2, 0.25, 0) | 5.1144 | 5.3929 | 5.5108 | 6.4377 | 6.5725 | 7.2788 |
| (0.1, 0.25, −0.25) | 5.1581 | 5.4305 | 5.5065 | 6.4401 | 6.5920 | 7.1973 |
| (0.2, 0.25, 0.5) | 5.2109 | 5.4018 | 5.4471 | 6.4401 | 6.6059 | 7.4482 |
| (0.5, 0, 0) | 5.1608 | 5.2411 | 5.5080 | 6.4658 | 6.6179 | 7.5327 |
| (0.2, 0, 0) | 5.1263 | 5.4117 | 5.4885 | 6.4420 | 6.5727 | 7.2911 |
| (0.4, 0, 0) | 5.1365 | 5.2444 | 5.5071 | 6.4574 | 6.6175 | 7.5172 |
| (0.2, −0.25, −0.25) | 5.1292 | 5.4113 | 5.4773 | 6.4426 | 6.5629 | 7.4537 |
| (0.3, 0, 0) | 5.1043 | 5.3302 | 5.4894 | 6.4431 | 6.6046 | 7.4728 |
| (0.4, −0.25, 0) | 5.1611 | 5.2541 | 5.5037 | 6.4467 | 6.5975 | 7.5320 |
| (0.3, 0.25, 0.25) | 5.1520 | 5.3206 | 5.4605 | 6.4457 | 6.6009 | 7.4640 |
| (0.3, 0.25, 0) | 5.1080 | 5.3148 | 5.4928 | 6.4463 | 6.5894 | 7.4269 |
| (0, 0, 0.5) | 5.1371 | 5.4390 | 5.4746 | 6.4476 | 6.5825 | 7.3605 |
| (0.3, −0.25, 0.5) | 5.1205 | 5.3995 | 5.4441 | 6.4477 | 6.5729 | 7.5407 |
| (0.2, 0.5, −0.25) | 5.1350 | 5.3901 | 5.4755 | 6.4523 | 6.5693 | 7.3972 |
| (0.2, 0, −0.25) | 5.1391 | 5.4125 | 5.4888 | 6.4527 | 6.5699 | 7.3778 |
| (0.5, 0.25, 0) | 5.1426 | 5.2478 | 5.4961 | 6.4680 | 6.5876 | 7.5359 |
| (0.4, 0.5, 0) | 5.1439 | 5.2626 | 5.4899 | 6.4544 | 6.5693 | 7.5127 |
| (0.4, −0.25, 0.25) | 5.1323 | 5.2641 | 5.4716 | 6.4554 | 6.5793 | 7.5518 |
| (0.4, 0.25, 0) | 5.1235 | 5.2551 | 5.4935 | 6.4651 | 6.5881 | 7.5006 |
| (0.3, 0, 0.5) | 5.1711 | 5.4028 | 5.4449 | 6.4562 | 6.5935 | 7.5207 |
| (0.2, 0.25, −0.25) | 5.1500 | 5.3903 | 5.4904 | 6.4611 | 6.5771 | 7.3468 |
| (0.3, 0.5, 0.5) | 5.1866 | 5.3740 | 5.4076 | 6.4604 | 6.5685 | 7.5262 |
| (0.4, 0, 0.25) | 5.1241 | 5.2741 | 5.4780 | 6.4606 | 6.6092 | 7.5392 |
| (0.5, 0.5, 0) | 5.1145 | 5.2533 | 5.4866 | 6.4708 | 6.5575 | 7.5355 |
| (0.3, 0.5, −0.25) | 5.2020 | 5.3224 | 5.4623 | 6.4626 | 6.5691 | 7.4879 |
| (0.3, −0.25, −0.25) | 5.1239 | 5.3519 | 5.4642 | 6.4630 | 6.5695 | 7.5180 |
| (0.4, 0.5, 0.25) | 5.1277 | 5.2536 | 5.4436 | 6.4659 | 6.5603 | 7.5337 |
| (0.4, 0.5, −0.25) | 5.1844 | 5.2934 | 5.4424 | 6.4679 | 6.5686 | 7.5367 |
| (0.3, 0.25, 0.5) | 5.2397 | 5.3692 | 5.4123 | 6.4680 | 6.5895 | 7.5073 |
| (0.4, −0.25, −0.25) | 5.1808 | 5.2785 | 5.4547 | 6.4680 | 6.5868 | 7.5426 |
| (0.4, 0.25, 0.25) | 5.1243 | 5.2644 | 5.4496 | 6.4704 | 6.5907 | 7.5215 |
| (0.3, 0, −0.25) | 5.1399 | 5.3708 | 5.4720 | 6.4706 | 6.5780 | 7.4804 |
| (0.3, 0.25, −0.25) | 5.2018 | 5.3396 | 5.4714 | 6.4721 | 6.5754 | 7.4588 |
| (0.5, 0.25, 0.25) | 5.1577 | 5.2460 | 5.4463 | 6.4754 | 6.5881 | 7.5502 |
| (0.5, 0, 0.25) | 5.1612 | 5.2424 | 5.4631 | 6.4760 | 6.6026 | 7.5433 |
| (0.4, 0, −0.25) | 5.1383 | 5.2898 | 5.4708 | 6.4764 | 6.5958 | 7.5230 |
| (0.4, 0.25, −0.25) | 5.1536 | 5.2938 | 5.4617 | 6.4776 | 6.5758 | 7.5212 |
| (0.5, 0.5, 0.25) | 5.1267 | 5.2537 | 5.4339 | 6.4777 | 6.5574 | 7.5573 |
| (0.5, 0.25, −0.25) | 5.1395 | 5.2528 | 5.4498 | 6.4778 | 6.5718 | 7.5540 |
| (0.4, 0.5, 0.5) | 5.1884 | 5.3263 | 5.3456 | 6.4811 | 6.5580 | 7.5701 |
| (0.4, −0.25, 0.5) | 5.1284 | 5.3541 | 5.3724 | 6.4811 | 6.5642 | 7.5683 |
| (0.4, 0, 0.5) | 5.1270 | 5.3716 | 5.3938 | 6.4817 | 6.5858 | 7.5481 |
| (0.4, 0.25, 0.5) | 5.1637 | 5.3500 | 5.3708 | 6.4837 | 6.5775 | 7.5508 |
| (0.5, 0.5, 0.5) | 5.1379 | 5.3079 | 5.3266 | 6.4846 | 6.5574 | 7.5879 |
| (0.5, 0.25, 0.5) | 5.1219 | 5.3266 | 5.3443 | 6.4872 | 6.5703 | 7.5733 |
| (0.5, 0, 0.5) | 5.1216 | 5.3427 | 5.3582 | 6.4881 | 6.5855 | 7.5574 |

BoltzTraP2 returned 5.5610 eV for the valence band's top and 6.3881 eV for the conduction band's bottom. Their difference is a gap of 0.827 eV, against 0.338 eV in the run that relaxed the cell, which had rVV10 and other settings, and no Hubbard term. The gap is left as it is, with no hybrid's correction.

A series can swing between its points, so 40 further k-points beside the edges were calculated and kept out of the fit:

| k | V1 calculated | V1 fitted | C1 calculated | C1 fitted |
| --- | --- | --- | --- | --- |
| (−0.004, 0.007, −0.018) | 5.5606 | 5.5605 | 6.4361 | 6.4361 |
| (0.011, −0.039, −0.013) | 5.5603 | 5.5603 | 6.4358 | 6.4359 |
| (−0.028, −0.024, 0.048) | 5.5582 | 5.5583 | 6.4367 | 6.4370 |
| (0.023, −0.102, 0.088) | 5.5462 | 5.5455 | 6.4381 | 6.4382 |
| (−0.004, 0.257, −0.018) | 5.5466 | 5.5465 | 6.4308 | 6.4311 |
| (0.011, 0.211, −0.013) | 5.5518 | 5.5517 | 6.4333 | 6.4330 |
| (−0.028, 0.226, 0.048) | 5.5484 | 5.5487 | 6.4295 | 6.4307 |
| (0.023, 0.148, 0.088) | 5.5513 | 5.5511 | 6.4348 | 6.4348 |
| (−0.004, −0.493, −0.018) | 5.5346 | 5.5346 | 6.4236 | 6.4236 |
| (0.011, 0.461, −0.013) | 5.5352 | 5.5350 | 6.4241 | 6.4244 |
| (−0.028, 0.476, 0.048) | 5.5331 | 5.5325 | 6.4235 | 6.4253 |
| (0.023, 0.398, 0.088) | 5.5336 | 5.5328 | 6.4282 | 6.4272 |
| (0.096, 0.007, −0.018) | 5.5394 | 5.5395 | 6.4417 | 6.4417 |
| (0.111, −0.039, −0.013) | 5.5297 | 5.5289 | 6.4423 | 6.4418 |
| (0.072, −0.024, 0.048) | 5.5416 | 5.5414 | 6.4402 | 6.4404 |
| (0.123, −0.102, 0.088) | 5.5049 | 5.5048 | 6.4385 | 6.4384 |
| (0.096, 0.257, −0.018) | 5.5370 | 5.5369 | 6.4410 | 6.4406 |
| (0.111, 0.211, −0.013) | 5.5349 | 5.5350 | 6.4418 | 6.4419 |
| (0.072, 0.226, 0.048) | 5.5427 | 5.5423 | 6.4368 | 6.4367 |
| (0.123, 0.148, 0.088) | 5.5226 | 5.5231 | 6.4355 | 6.4369 |
| (0.096, −0.493, 0.482) | 5.4778 | 5.4781 | 6.4057 | 6.4056 |
| (0.111, 0.461, 0.487) | 5.4789 | 5.4784 | 6.4061 | 6.4061 |
| (0.072, 0.476, −0.452) | 5.4770 | 5.4766 | 6.4135 | 6.4145 |
| (0.123, 0.398, −0.412) | 5.4764 | 5.4767 | 6.4199 | 6.4205 |
| (0.096, −0.243, 0.482) | 5.4730 | 5.4733 | 6.4119 | 6.4118 |
| (0.111, −0.289, 0.487) | 5.4779 | 5.4776 | 6.4033 | 6.4035 |
| (0.072, −0.274, −0.452) | 5.4784 | 5.4794 | 6.4160 | 6.4159 |
| (0.123, −0.352, −0.412) | 5.4894 | 5.4880 | 6.4023 | 6.4036 |
| (0.196, −0.493, 0.232) | 5.5064 | 5.5067 | 6.3944 | 6.3948 |
| (0.211, 0.461, 0.237) | 5.5040 | 5.5043 | 6.3992 | 6.3991 |
| (0.172, 0.476, 0.298) | 5.4990 | 5.4973 | 6.3953 | 6.3961 |
| (0.223, 0.398, 0.338) | 5.4786 | 5.4746 | 6.4151 | 6.4143 |
| (0.196, −0.243, 0.232) | 5.4902 | 5.4904 | 6.3979 | 6.3982 |
| (0.211, −0.289, 0.237) | 5.4987 | 5.4987 | 6.3927 | 6.3927 |
| (0.172, −0.274, 0.298) | 5.4876 | 5.4867 | 6.3948 | 6.3953 |
| (0.223, −0.352, 0.338) | 5.4983 | 5.4957 | 6.3922 | 6.3917 |
| (0.196, −0.243, 0.482) | 5.4854 | 5.4852 | 6.4014 | 6.4011 |
| (0.211, −0.289, 0.487) | 5.4833 | 5.4826 | 6.4048 | 6.4048 |
| (0.172, −0.274, −0.452) | 5.4863 | 5.4852 | 6.4031 | 6.4042 |
| (0.223, −0.352, −0.412) | 5.4609 | 5.4658 | 6.4290 | 6.4300 |

Over all the bands, weighted by how near each level is to its edge, the root mean square miss is 1.0 meV. The series overshoots the calculated edges by 6 meV at most.

### Valleys and band edges

A valley is a minimum of a band's distance from the gap. Minima with a barrier of under 15 meV between them count as one valley, which is placed at a point of symmetry if it holds one, and its depth is that of its lowest point. These lie within 0.3 eV of their edge. Copies are those that symmetry makes, less any that are joined in that way, and more copies or bands hold more carriers at the same energy. Each band here holds one electron to a cell, since the two spins are counted apart.

| Carriers | k | Depth (eV) | Copies | Bands |
| --- | --- | --- | --- | --- |
| holes | (0, 0, 0) | 0.000 | 1 | 1 |
| holes | (0, 0, 0) | 0.098 | 1 | 1 |
| electrons | (0.191, −0.361, 0.333) | 0.000 | 2 | 1 |
| electrons | (0, 0, 0) | 0.164 | 1 | 1 |

The highest valence band is 0.23 eV wide among the calculated points, and the lowest conduction band 0.09 eV.

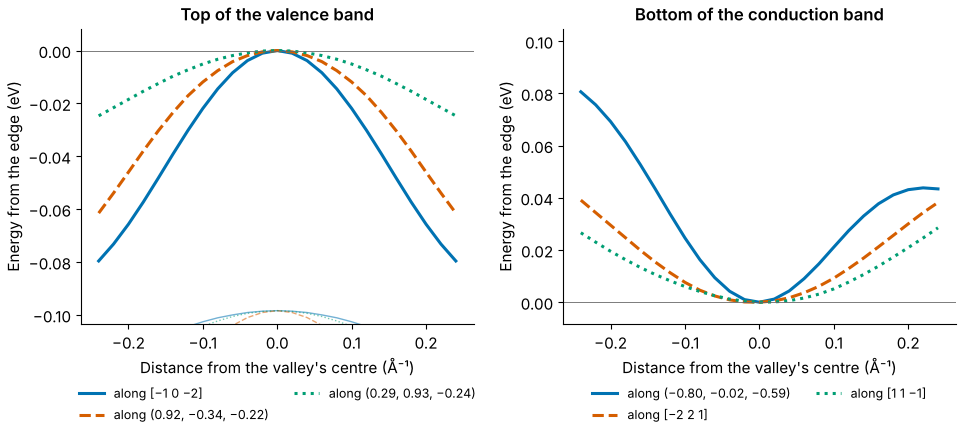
The interpolated bands of Mn3VSb3O13 (S65) near each edge, in r²SCAN+U, along the three principal axes of that side's conductivity. Thick lines are the band at the edge, and thin ones any of the next three that come into view. The two panels have their own scales.

The band at the holes' edge, in eV from that edge, through k = (0, 0, 0):

| Distance (Å⁻¹) | Along [−1 0 −2] | Along (0.92, −0.34, −0.22) | Along (0.29, 0.93, −0.24) |
| --- | --- | --- | --- |
| −0.24 | −0.0796 | −0.0615 | −0.0247 |
| −0.22 | −0.0732 | −0.0539 | −0.0216 |
| −0.20 | −0.0657 | −0.0460 | −0.0185 |
| −0.18 | −0.0573 | −0.0380 | −0.0154 |
| −0.16 | −0.0483 | −0.0304 | −0.0125 |
| −0.14 | −0.0391 | −0.0234 | −0.0097 |
| −0.12 | −0.0302 | −0.0171 | −0.0073 |
| −0.10 | −0.0219 | −0.0119 | −0.0051 |
| −0.08 | −0.0145 | −0.0076 | −0.0033 |
| −0.06 | −0.0084 | −0.0042 | −0.0019 |
| −0.04 | −0.0038 | −0.0019 | −0.0009 |
| −0.02 | −0.0010 | −0.0005 | −0.0002 |
| 0.00 | 0.0000 | 0.0000 | 0.0000 |
| 0.02 | −0.0010 | −0.0005 | −0.0002 |
| 0.04 | −0.0038 | −0.0019 | −0.0009 |
| 0.06 | −0.0084 | −0.0042 | −0.0019 |
| 0.08 | −0.0145 | −0.0076 | −0.0033 |
| 0.10 | −0.0219 | −0.0119 | −0.0051 |
| 0.12 | −0.0302 | −0.0171 | −0.0073 |
| 0.14 | −0.0391 | −0.0234 | −0.0097 |
| 0.16 | −0.0483 | −0.0304 | −0.0125 |
| 0.18 | −0.0573 | −0.0380 | −0.0154 |
| 0.20 | −0.0657 | −0.0460 | −0.0185 |
| 0.22 | −0.0732 | −0.0539 | −0.0216 |
| 0.24 | −0.0796 | −0.0615 | −0.0247 |

Its rise is its mean move away from the gap at ±0.04 Å⁻¹, and a parabola has m/mₑ = 3.81 eV Å² × k² over that rise. These masses are the fitted series' at this one point, and the next section's average over all the warm carriers. A rise that is smaller than the fit's miss of 1.0 meV gives only a rough one.

| Along | Rise (meV) | Mass (mₑ) |
| --- | --- | --- |
| [−1 0 −2] | 3.80 | 1.6 |
| (0.92, −0.34, −0.22) | 1.90 | 3.2 |
| (0.29, 0.93, −0.24) | 0.90 | 6.8 |

The band at the electrons' edge, in eV from that edge, through k = (0.191, −0.361, 0.333):

| Distance (Å⁻¹) | Along (−0.80, −0.02, −0.59) | Along [−2 2 1] | Along [1 1 −1] |
| --- | --- | --- | --- |
| −0.24 | 0.0806 | 0.0391 | 0.0266 |
| −0.22 | 0.0756 | 0.0343 | 0.0230 |
| −0.20 | 0.0692 | 0.0295 | 0.0195 |
| −0.18 | 0.0615 | 0.0247 | 0.0163 |
| −0.16 | 0.0527 | 0.0199 | 0.0133 |
| −0.14 | 0.0434 | 0.0154 | 0.0106 |
| −0.12 | 0.0338 | 0.0113 | 0.0082 |
| −0.10 | 0.0246 | 0.0076 | 0.0060 |
| −0.08 | 0.0163 | 0.0046 | 0.0041 |
| −0.06 | 0.0094 | 0.0024 | 0.0025 |
| −0.04 | 0.0042 | 0.0009 | 0.0012 |
| −0.02 | 0.0010 | 0.0001 | 0.0004 |
| 0.00 | 0.0000 | 0.0000 | 0.0000 |
| 0.02 | 0.0012 | 0.0005 | 0.0001 |
| 0.04 | 0.0043 | 0.0017 | 0.0006 |
| 0.06 | 0.0090 | 0.0036 | 0.0016 |
| 0.08 | 0.0147 | 0.0061 | 0.0031 |
| 0.10 | 0.0211 | 0.0092 | 0.0051 |
| 0.12 | 0.0274 | 0.0129 | 0.0077 |
| 0.14 | 0.0330 | 0.0169 | 0.0106 |
| 0.16 | 0.0377 | 0.0212 | 0.0138 |
| 0.18 | 0.0411 | 0.0256 | 0.0173 |
| 0.20 | 0.0431 | 0.0300 | 0.0209 |
| 0.22 | 0.0438 | 0.0343 | 0.0246 |
| 0.24 | 0.0434 | 0.0382 | 0.0285 |

Its rises and masses are found in the same way. A rise that is smaller than the fit's miss gives only a rough mass.

| Along | Rise (meV) | Mass (mₑ) |
| --- | --- | --- |
| (−0.80, −0.02, −0.59) | 4.25 | 1.4 |
| [−2 2 1] | 1.30 | 4.7 |
| [1 1 −1] | 0.90 | 6.8 |

### Effective masses

The mass that counts for conduction averages over every valley and band that the carriers occupy. With one time τ between collisions, σ = ne²τ/m, so the calculated σ/τ and n give the tensor 1/m without any knowledge of τ.

For holes at 300 K, BoltzTraP2 returned these densities and conductivities, with σ/τ in 10¹⁶ S/(m s):

| Fermi level into the band (eV) | Holes per cm³ | xx | xy | xz | yy | yz | zz |
| --- | --- | --- | --- | --- | --- | --- | --- |
| −0.250 | 1.11×10¹⁶ | 0.0038 | −0.0005 | 0.0015 | 0.0015 | 0.0013 | 0.0080 |
| −0.230 | 2.41×10¹⁶ | 0.0083 | −0.0010 | 0.0032 | 0.0033 | 0.0028 | 0.0173 |
| −0.210 | 5.22×10¹⁶ | 0.0180 | −0.0023 | 0.0070 | 0.0071 | 0.0061 | 0.0374 |
| −0.190 | 1.13×10¹⁷ | 0.0391 | −0.0049 | 0.0152 | 0.0154 | 0.0132 | 0.0811 |
| −0.170 | 2.45×10¹⁷ | 0.0847 | −0.0107 | 0.0329 | 0.0334 | 0.0287 | 0.1757 |
| −0.150 | 5.32×10¹⁷ | 0.1834 | −0.0231 | 0.0713 | 0.0724 | 0.0621 | 0.3805 |
| −0.130 | 1.15×10¹⁸ | 0.3969 | −0.0501 | 0.1543 | 0.1568 | 0.1345 | 0.8239 |
| −0.110 | 2.49×10¹⁸ | 0.8574 | −0.1083 | 0.3334 | 0.3389 | 0.2910 | 1.7811 |
| −0.090 | 5.38×10¹⁸ | 1.8451 | −0.2338 | 0.7171 | 0.7300 | 0.6277 | 3.8387 |
| −0.070 | 1.16×10¹⁹ | 3.9377 | −0.5023 | 1.5292 | 1.5614 | 1.3467 | 8.2204 |
| −0.050 | 2.46×10¹⁹ | 8.2624 | −1.0686 | 3.2035 | 3.2919 | 2.8568 | 17.3724 |
| −0.030 | 5.16×10¹⁹ | 16.7757 | −2.2298 | 6.4824 | 6.7504 | 5.9275 | 35.7835 |

Between those rows, the 1.0×10¹⁷ holes per cm³ of a net doping of 10¹⁷ have this σ/τ, in the same unit:

```
    0.034521    -0.004348     0.013425
   -0.004348     0.013632     0.011691
    0.013425     0.011691     0.071612
```

Dividing by ne²/mₑ = 0.2818, also in that unit, gives 1/m in 1/mₑ:

```
    0.12250    -0.01543     0.04764
   -0.01543     0.04838     0.04149
    0.04764     0.04149     0.25413
```

Its principal masses are 3.6 along [1 0 2], 8.6 along (0.92, −0.34, −0.22) and over 30 along (0.29, 0.93, −0.24). The conductivity mass of grains side by side is their harmonic mean, 7.06 mₑ. The Fermi level lies 0.193 eV from the edge, inside the gap, where one parabolic band of free electrons would hold 1.42×10¹⁶ per cm³. The density-of-states mass is therefore (1.00×10¹⁷/1.42×10¹⁶)^(2/3) = 3.67 mₑ.

With four different tenths of the k-points left out of the fit, though never the two at the edges, the conductivity mass is 7.056, 7.190, 7.202 and 7.057. Its largest change, 0.14 mₑ, is taken as the error from the sampling.

For electrons at 300 K, BoltzTraP2 returned these densities and conductivities, with σ/τ in 10¹⁶ S/(m s):

| Fermi level into the band (eV) | Electrons per cm³ | xx | xy | xz | yy | yz | zz |
| --- | --- | --- | --- | --- | --- | --- | --- |
| −0.267 | 1.07×10¹⁶ | 0.0036 | −0.0001 | 0.0017 | 0.0014 | 0.0003 | 0.0025 |
| −0.247 | 2.32×10¹⁶ | 0.0077 | −0.0002 | 0.0037 | 0.0031 | 0.0006 | 0.0054 |
| −0.227 | 5.04×10¹⁶ | 0.0167 | −0.0005 | 0.0081 | 0.0066 | 0.0013 | 0.0116 |
| −0.207 | 1.09×10¹⁷ | 0.0362 | −0.0011 | 0.0175 | 0.0143 | 0.0028 | 0.0252 |
| −0.187 | 2.37×10¹⁷ | 0.0784 | −0.0025 | 0.0380 | 0.0311 | 0.0060 | 0.0547 |
| −0.167 | 5.13×10¹⁷ | 0.1698 | −0.0054 | 0.0823 | 0.0674 | 0.0130 | 0.1185 |
| −0.147 | 1.11×10¹⁸ | 0.3677 | −0.0116 | 0.1782 | 0.1458 | 0.0281 | 0.2565 |
| −0.127 | 2.41×10¹⁸ | 0.7953 | −0.0250 | 0.3854 | 0.3153 | 0.0609 | 0.5548 |
| −0.107 | 5.20×10¹⁸ | 1.7153 | −0.0538 | 0.8310 | 0.6796 | 0.1316 | 1.1966 |
| −0.087 | 1.12×10¹⁹ | 3.6782 | −0.1144 | 1.7811 | 1.4558 | 0.2833 | 2.5665 |
| −0.067 | 2.40×10¹⁹ | 7.7919 | −0.2380 | 3.7688 | 3.0764 | 0.6053 | 5.4390 |
| −0.047 | 5.09×10¹⁹ | 16.0997 | −0.4728 | 7.7686 | 6.3241 | 1.2723 | 11.2467 |

Between those rows, the 1.0×10¹⁷ electrons per cm³ of a net doping of 10¹⁷ have this σ/τ, in the same unit:

```
    0.033124    -0.001046     0.016055
   -0.001046     0.013138     0.002533
    0.016055     0.002533     0.023106
```

Dividing by ne²/mₑ = 0.2818, also in that unit, gives 1/m in 1/mₑ:

```
    0.11755    -0.00371     0.05697
   -0.00371     0.04662     0.00899
    0.05697     0.00899     0.08199
```

Its principal masses are 6.3 along (0.80, 0.02, 0.59), 19 along [−2 2 1] and 30 along [−1 −1 1]. The conductivity mass of grains side by side is their harmonic mean, 12.2 mₑ. The Fermi level lies 0.209 eV from the edge, inside the gap, where one parabolic band of free electrons would hold 7.61×10¹⁵ per cm³. The density-of-states mass is therefore (1.00×10¹⁷/7.61×10¹⁵)^(2/3) = 5.57 mₑ.

With four different tenths of the k-points left out of the fit, though never the two at the edges, the conductivity mass is 13.21, 12.44, 12.35 and 12.17. Its largest change, 1.0 mₑ, is taken as the error from the sampling. BoltzTraP2's four fits and sums, for both carriers, took 15 s on 4 CPUs (Intel Xeon @ 2.80GHz).

Hotter carriers reach further from the edge, where a band is no longer a parabola and other valleys begin:

| Carriers | T (K) | Lightest | Middle | Heaviest | Conductivity mass | Density-of-states mass |
| --- | --- | --- | --- | --- | --- | --- |
| holes | 300 | 3.64 | 8.55 | over 30 | 7.06 | 3.67 |
| holes | 600 | 5.86 | 13.3 | over 30 | 11.3 | 4.06 |
| holes | 900 | 7.95 | 15.9 | over 30 | 14.7 | 3.88 |
| electrons | 300 | 6.27 | 18.8 | 30.0 | 12.2 | 5.57 |
| electrons | 600 | 13.6 | over 30 | over 30 | 26.4 | 5.06 |
| electrons | 900 | 21.5 | over 30 | over 30 | over 30 | 4.43 |

### The undoped crystal

A band holds carriers as N = 2(m kT/2πħ²)^(3/2) levels at its edge would, with m the density-of-states mass above. Heat then excites nᵢ = √(N_c N_v) exp(−E_g/2kT) of each kind. The gap is 0.827 eV, as these bands have it, and is kept at its value for atoms at rest.

| T (K) | N_c (per cm³) | N_v (per cm³) | E_g/2kT | nᵢ (per cm³) | Fermi level above the valence top (eV) |
| --- | --- | --- | --- | --- | --- |
| 300 | 3.30×10²⁰ | 1.76×10²⁰ | 16.00 | 2.72×10¹³ | 0.405 |
| 600 | 8.09×10²⁰ | 5.81×10²⁰ | 8.00 | 2.30×10¹⁷ | 0.405 |
| 900 | 1.22×10²¹ | 9.98×10²⁰ | 5.33 | 5.32×10¹⁸ | 0.406 |

### Limits

A mass's error bar is its largest change when a tenth of the k-points is left out of the fit. That covers the sampling alone, and not the functional or the model. Any open shell's filling is the one in which the run settled, and wasn't compared with others. No Boltzmann mobility is given. Moments that heat has disordered would scatter the carriers and change their bands, which this calculation leaves out. Whether the crystal can be doped is a question for its defects.

## Thermoelectric transport in Mn3VSb3O13 (S65)

The bands are VASP's, in r²SCAN, with a Hubbard U where the polymorph has one.

The values are those of state S36, which stands for the polymorph. The bands, and any rates of scattering, are those of the calculation of the carriers.

### From the bands alone

The Seebeck coefficient S is the mean entropy that a carrier takes with it, over its charge. It depends on how the time between collisions changes with energy, and not on its size, so with few carriers, all of one kind, the bands nearly settle it. Rigid bands are filled to each doping. Two simple models show how much it hangs on the scattering: one time for all carriers, and a rate in proportion to the density of states, as sound waves give. σ/τ is the conductivity for each second of that one time. A mean S is tr(σS)/tr σ, in which each direction counts by its conductivity, so off-diagonal terms can put it outside the three entries shown. The second model's rate can turn the sign of S, which is that model's doing and no prediction. Where heat excites about as many carriers as the doping gives, electrons and holes cancel in S, which then hangs on the gap and on the ratio of their times.

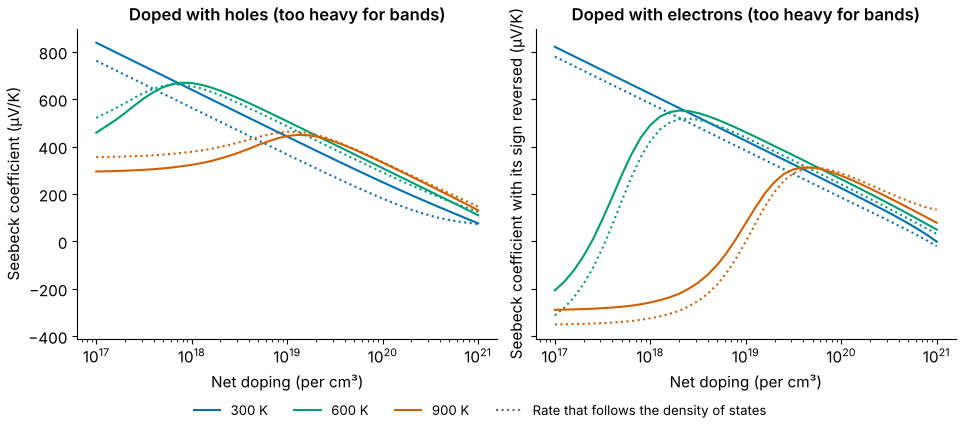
The Seebeck coefficient of Mn3VSb3O13 (S65) from its bands alone, for grains side by side. Solid lines give every carrier the same time between collisions, and dotted ones a rate of scattering in proportion to the density of states. Where the carriers are too heavy for bands, the values are only formal.

With holes, which are too heavy for band transport, so that these are formal values, BoltzTraP2's sums give the following, with S in μV/K:

| T (K) | Net doping per cm³ | Fermi level into the band (eV) | S xx | S yy | S zz | Mean S | Mean S in the second model | σ/τ (S/(m s)) |
| --- | --- | --- | --- | --- | --- | --- | --- | --- |
| 300 | 10¹⁷ | −0.193 | +819 | +832 | +848 | +838 | +762 | 3.99×10¹⁴ |
| 300 | 3×10¹⁷ | −0.165 | +725 | +738 | +754 | +744 | +667 | 1.20×10¹⁵ |
| 300 | 10¹⁸ | −0.134 | +621 | +634 | +650 | +640 | +564 | 3.99×10¹⁵ |
| 300 | 3×10¹⁸ | −0.105 | +527 | +540 | +555 | +545 | +469 | 1.19×10¹⁶ |
| 300 | 10¹⁹ | −0.074 | +423 | +437 | +452 | +442 | +367 | 3.96×10¹⁶ |
| 300 | 3×10¹⁹ | −0.045 | +331 | +344 | +359 | +349 | +275 | 1.17×10¹⁷ |
| 300 | 10²⁰ | −0.011 | +233 | +245 | +259 | +250 | +181 | 3.70×10¹⁷ |
| 300 | 3×10²⁰ | +0.023 | +154 | +162 | +171 | +164 | +111 | 9.79×10¹⁷ |
| 300 | 10²¹ | +0.074 | +103 | +76 | +69 | +76 | +73 | 2.41×10¹⁸ |
| 600 | 10¹⁷ | −0.394 | +302 | +228 | +633 | +459 | +521 | 9.14×10¹⁴ |
| 600 | 3×10¹⁷ | −0.373 | +502 | +446 | +690 | +596 | +622 | 1.20×10¹⁵ |
| 600 | 10¹⁸ | −0.326 | +661 | +633 | +682 | +668 | +655 | 2.68×10¹⁵ |
| 600 | 3×10¹⁸ | −0.272 | +620 | +599 | +604 | +606 | +585 | 7.55×10¹⁵ |
| 600 | 10¹⁹ | −0.210 | +524 | +504 | +502 | +506 | +485 | 2.49×10¹⁶ |
| 600 | 3×10¹⁹ | −0.152 | +430 | +410 | +408 | +412 | +392 | 7.42×10¹⁶ |
| 600 | 10²⁰ | −0.088 | +328 | +306 | +303 | +309 | +291 | 2.42×10¹⁷ |
| 600 | 3×10²⁰ | −0.026 | +238 | +213 | +208 | +215 | +206 | 6.86×10¹⁷ |
| 600 | 10²¹ | +0.057 | +144 | +109 | +97 | +110 | +125 | 1.90×10¹⁸ |
| 900 | 10¹⁷ | −0.405 | +213 | +124 | +417 | +295 | +356 | 1.39×10¹⁶ |
| 900 | 3×10¹⁷ | −0.404 | +220 | +132 | +421 | +302 | +361 | 1.40×10¹⁶ |
| 900 | 10¹⁸ | −0.399 | +247 | +162 | +432 | +323 | +378 | 1.45×10¹⁶ |
| 900 | 3×10¹⁸ | −0.384 | +312 | +238 | +454 | +372 | +416 | 1.63×10¹⁶ |
| 900 | 10¹⁹ | −0.341 | +429 | +387 | +472 | +445 | +463 | 2.52×10¹⁶ |
| 900 | 3×10¹⁹ | −0.269 | +438 | +419 | +422 | +424 | +427 | 5.98×10¹⁶ |
| 900 | 10²⁰ | −0.175 | +354 | +339 | +325 | +332 | +335 | 1.89×10¹⁷ |
| 900 | 3×10²⁰ | −0.084 | +261 | +247 | +230 | +238 | +244 | 5.43×10¹⁷ |
| 900 | 10²¹ | +0.032 | +155 | +147 | +121 | +131 | +147 | 1.57×10¹⁸ |

With four different tenths of the k-points left out of the fit, the mean S at 300 K and 10¹⁹ holes per cm³ is +441.8, +442.1, +443.9 and +441.5.

With electrons, which are too heavy for band transport, so that these are formal values, BoltzTraP2's sums give the following, with S in μV/K:

| T (K) | Net doping per cm³ | Fermi level into the band (eV) | S xx | S yy | S zz | Mean S | Mean S in the second model | σ/τ (S/(m s)) |
| --- | --- | --- | --- | --- | --- | --- | --- | --- |
| 300 | 10¹⁷ | −0.209 | −827 | −809 | −828 | −821 | −780 | 2.31×10¹⁴ |
| 300 | 3×10¹⁷ | −0.181 | −732 | −715 | −733 | −726 | −685 | 6.94×10¹⁴ |
| 300 | 10¹⁸ | −0.150 | −628 | −611 | −629 | −623 | −581 | 2.31×10¹⁵ |
| 300 | 3×10¹⁸ | −0.121 | −534 | −516 | −535 | −528 | −487 | 6.92×10¹⁵ |
| 300 | 10¹⁹ | −0.090 | −430 | −412 | −431 | −424 | −383 | 2.29×10¹⁶ |
| 300 | 3×10¹⁹ | −0.061 | −335 | −317 | −336 | −329 | −288 | 6.74×10¹⁶ |
| 300 | 10²⁰ | −0.029 | −230 | −212 | −231 | −224 | −185 | 2.11×10¹⁷ |
| 300 | 3×10²⁰ | +0.005 | −132 | −112 | −133 | −126 | −91 | 5.27×10¹⁷ |
| 300 | 10²¹ | +0.054 | −2 | +14 | −7 | +1 | +20 | 9.02×10¹⁷ |
| 600 | 10¹⁷ | −0.411 | +12 | −71 | +486 | +207 | +312 | 7.71×10¹⁴ |
| 600 | 3×10¹⁷ | −0.390 | −244 | −317 | +260 | −74 | +48 | 7.67×10¹⁴ |
| 600 | 10¹⁸ | −0.344 | −541 | −567 | −315 | −491 | −424 | 1.25×10¹⁵ |
| 600 | 3×10¹⁸ | −0.289 | −550 | −554 | −519 | −544 | −515 | 3.26×10¹⁵ |
| 600 | 10¹⁹ | −0.227 | −460 | −461 | −462 | −461 | −438 | 1.06×10¹⁶ |
| 600 | 3×10¹⁹ | −0.170 | −366 | −367 | −372 | −367 | −345 | 3.14×10¹⁶ |
| 600 | 10²⁰ | −0.105 | −261 | −263 | −267 | −263 | −241 | 1.01×10¹⁷ |
| 600 | 3×10²⁰ | −0.043 | −161 | −167 | −169 | −164 | −143 | 2.67×10¹⁷ |
| 600 | 10²¹ | +0.041 | −40 | −65 | −54 | −50 | −32 | 5.71×10¹⁷ |
| 900 | 10¹⁷ | −0.421 | +205 | +115 | +414 | +289 | +350 | 1.38×10¹⁶ |
| 900 | 3×10¹⁷ | −0.419 | +197 | +106 | +410 | +282 | +345 | 1.37×10¹⁶ |
| 900 | 10¹⁸ | −0.414 | +169 | +75 | +396 | +258 | +324 | 1.33×10¹⁶ |
| 900 | 3×10¹⁸ | −0.400 | +86 | −12 | +349 | +181 | +257 | 1.25×10¹⁶ |
| 900 | 10¹⁹ | −0.356 | −149 | −234 | +132 | −77 | 0 | 1.27×10¹⁶ |
| 900 | 3×10¹⁹ | −0.284 | −313 | −348 | −213 | −301 | −282 | 2.25×10¹⁶ |
| 900 | 10²⁰ | −0.191 | −274 | −290 | −271 | −277 | −287 | 6.58×10¹⁶ |
| 900 | 3×10²⁰ | −0.099 | −182 | −199 | −193 | −188 | −208 | 1.78×10¹⁷ |
| 900 | 10²¹ | +0.019 | −67 | −96 | −85 | −79 | −134 | 4.26×10¹⁷ |

With four different tenths of the k-points left out of the fit, the mean S at 300 K and 10¹⁹ electrons per cm³ is −427.6, −424.9, −423.2 and −423.7.

### Limits

The error bar on a Seebeck coefficient from the bands alone is its largest change when a tenth of the k-points is left out of the fit. That covers the sampling alone, and not the functional or the model. U − J is 2.2 eV on V d, as fixed by matching HSE06's moment in this compound; 1.7 eV on Mn d, as fixed by matching HSE06's moment in this compound. The moments were started parallel, as in the lowest of the calculated orders, and the cell ended with 30.0 μB. That state is kept at every temperature. That parts the two spins' edges by over 1.2 eV for holes and 544 meV for electrons. Once heat disorders the moments both spins would count alike, which can double a band's effective density of states and add up to (k/e) ln 2 to the size of its Seebeck coefficient. Any open shell's filling is the one in which the run settled, and wasn't compared with others. No power factor is given. Moments that heat has disordered would scatter the carriers and change their bands, which this calculation leaves out. The holes are so heavy that they may hop, and the Seebeck coefficient of a band then doesn't apply. The electrons are so heavy that they may hop, and the Seebeck coefficient of a band then doesn't apply. The bands are taken as rigid, and as they are at 0 K. Whether the crystal can be doped so far, or survives these temperatures, isn't decided here.
